# Simulated properties of Zn3Ga8Co, polymorph S91

Zn3Ga8Co is treated as an alloy, with no charges. A structure search gave the polymorphs and their orderings their names. “The learned potential” is the interatomic potential of that search. These logs supplement a report on the compound, whose other calculations supply the inputs that aren't derived here.

S91, an ordered state, as relaxed in r²SCAN+rVV10 with no U, in fractional coordinates:
P4/mcc; a 6.186, b 6.186, c 9.889, α 90.0, β 90.0, γ 90.0
Zn 2a 0.000 0.000 0.250
Zn 2b 0.000 0.000 0.500
Zn 2d 0.500 0.500 0.000
Ga 16n 0.363 0.838 0.861
Co 2c 0.500 0.500 0.250
Zn has 10 neighbours at 2.47–2.82 Å; Ga has 8 neighbours at 2.51–2.82 Å; Co has 10 neighbours at 2.47–2.51 Å.

A calculation below may use another cell or other axes, or relax the structure again.

## Thermal expansion and heat capacity of polymorph S91

The phonons here are calculated in the learned interatomic potential that was used for the structure search.

A harmonic crystal doesn't expand. A real one does because its frequencies change with strain, so that straining it can lower the phonons' free energy at the cost of some elastic energy. Two routes are taken. The first expands to first order about the static structure, which gives every direction. The second finds the least of the free energy over several volumes, which also gives the bulk modulus against temperature, but it keeps the static shape of the cell at each volume. Neither includes the change of frequency that the phonons' own amplitudes bring.

### Polymorph S91

The structure (P4/mcc, 24 atoms) was taken from DFT and relaxed again in the learned potential, since phonons need a structure at rest in the forces that are used. Its volume went from 15.767 to 16.266 Å³ per atom, a change of 3.2%, and the furthest that an atom moved within the cell was 0.008 Å. The conventional cell is then a = 6.248, b = 6.248 and c = 10.000 Å, with α = 90.0°, β = 90.0° and γ = 90.0°.

The force constants come from moving each of the 24 atoms of the primitive cell by ±0.02 Å along three axes, in a supercell of 384 atoms whose shortest repeat is 19.8 Å. On a mesh of 10×10×6 wave vectors, which avoids Γ, the frequencies reach 7.96 THz and average 3.86 THz. The lowest is 0.30 THz, so none is imaginary.

The mesh's modes are spread as follows, per atom of the crystal. Each mode is divided among the elements by their shares of its kinetic energy.

| Frequency (THz) | All | Co | Zn | Ga |
| --- | --- | --- | --- | --- |
| 0.27 to 0.53 | 0.0033 | 0.0002 | 0.0008 | 0.0023 |
| 0.53 to 0.80 | 0.0136 | 0.0011 | 0.0023 | 0.0102 |
| 0.80 to 1.06 | 0.0203 | 0.0013 | 0.0043 | 0.0148 |
| 1.06 to 1.33 | 0.0437 | 0.0021 | 0.0098 | 0.0318 |
| 1.33 to 1.59 | 0.1235 | 0.0024 | 0.0471 | 0.0740 |
| 1.59 to 1.86 | 0.1386 | 0.0019 | 0.0590 | 0.0777 |
| 1.86 to 2.12 | 0.1703 | 0.0018 | 0.0569 | 0.1116 |
| 2.12 to 2.39 | 0.1529 | 0.0018 | 0.0447 | 0.1065 |
| 2.39 to 2.65 | 0.2124 | 0.0016 | 0.0480 | 0.1627 |
| 2.65 to 2.92 | 0.1158 | 0.0016 | 0.0305 | 0.0837 |
| 2.92 to 3.18 | 0.1372 | 0.0019 | 0.0321 | 0.1032 |
| 3.18 to 3.45 | 0.1649 | 0.0037 | 0.0265 | 0.1347 |
| 3.45 to 3.72 | 0.1221 | 0.0033 | 0.0183 | 0.1004 |
| 3.72 to 3.98 | 0.1844 | 0.0067 | 0.0218 | 0.1559 |
| 3.98 to 4.25 | 0.1621 | 0.0105 | 0.0190 | 0.1325 |
| 4.25 to 4.51 | 0.1765 | 0.0112 | 0.0306 | 0.1347 |
| 4.51 to 4.78 | 0.1806 | 0.0151 | 0.0379 | 0.1276 |
| 4.78 to 5.04 | 0.1757 | 0.0063 | 0.0407 | 0.1287 |
| 5.04 to 5.31 | 0.1187 | 0.0031 | 0.0309 | 0.0847 |
| 5.31 to 5.57 | 0.1222 | 0.0050 | 0.0352 | 0.0820 |
| 5.57 to 5.84 | 0.1100 | 0.0076 | 0.0384 | 0.0640 |
| 5.84 to 6.10 | 0.0161 | 0.0051 | 0.0040 | 0.0070 |
| 6.10 to 6.37 | 0.0814 | 0.0444 | 0.0155 | 0.0214 |
| 6.37 to 6.63 | 0.1153 | 0.0705 | 0.0092 | 0.0356 |
| 6.63 to 6.90 | 0.0272 | 0.0058 | 0.0174 | 0.0041 |
| 6.90 to 7.16 | 0.0278 | 0.0064 | 0.0188 | 0.0026 |
| 7.16 to 7.43 | 0.0417 | 0.0068 | 0.0325 | 0.0024 |
| 7.43 to 7.70 | 0.0139 | 0.0068 | 0.0059 | 0.0012 |
| 7.70 to 7.96 | 0.0278 | 0.0139 | 0.0118 | 0.0020 |

#### Heat capacity and entropy

With x = hν/kT, a mode adds k·x²eˣ/(eˣ − 1)² to the heat capacity, k[x/(eˣ − 1) − ln(1 − e⁻ˣ)] to the entropy, and hν/2 + kT ln(1 − e⁻ˣ) to the free energy. These are averaged over the mesh, and given per atom. The mean square frequency is 17.52 THz², which corresponds to a Debye temperature of (h/k)·√(5⟨ν²⟩/3) = 259 K.

| T (K) | Free energy (meV) | Energy (meV) | Entropy (k) | Cv (k) | Cv (J/(g K)) |
| --- | --- | --- | --- | --- | --- |
| 0 | 23.94 | 23.94 | 0.0000 | 0.0000 | 0.0000 |
| 30 | 23.78 | 24.37 | 0.2292 | 0.5550 | 0.0681 |
| 40 | 23.50 | 25.00 | 0.4371 | 0.9065 | 0.1113 |
| 50 | 23.02 | 25.93 | 0.6754 | 1.2349 | 0.1516 |
| 75 | 20.89 | 29.31 | 1.3038 | 1.8588 | 0.2282 |
| 100 | 17.43 | 33.76 | 1.8950 | 2.2368 | 0.2746 |
| 125 | 12.77 | 38.84 | 2.4207 | 2.4647 | 0.3025 |
| 150 | 7.05 | 44.32 | 2.8836 | 2.6078 | 0.3201 |
| 200 | −7.11 | 55.94 | 3.6584 | 2.7666 | 0.3396 |
| 250 | −24.27 | 68.05 | 4.2853 | 2.8465 | 0.3494 |
| 300 | −43.89 | 80.42 | 4.8086 | 2.8918 | 0.3549 |
| 350 | −65.60 | 92.94 | 5.2567 | 2.9198 | 0.3584 |
| 400 | −89.11 | 105.57 | 5.6478 | 2.9382 | 0.3606 |
| 450 | −114.21 | 118.26 | 5.9947 | 2.9510 | 0.3622 |
| 500 | −140.72 | 130.99 | 6.3061 | 2.9602 | 0.3633 |
| 600 | −197.46 | 156.56 | 6.8469 | 2.9722 | 0.3648 |
| 700 | −258.49 | 182.20 | 7.3057 | 2.9795 | 0.3657 |
| 800 | −323.20 | 207.90 | 7.7039 | 2.9843 | 0.3663 |
| 900 | −391.13 | 233.63 | 8.0556 | 2.9876 | 0.3667 |
| 1000 | −461.93 | 259.39 | 8.3705 | 2.9899 | 0.3670 |

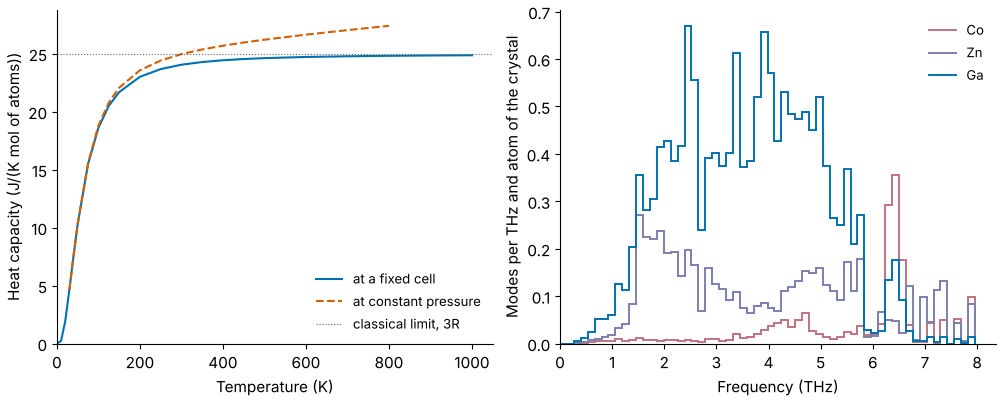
The lattice's heat capacity in S91 (left), and the density of the phonons from which it comes, divided among the elements by their shares of each mode's kinetic energy (right). The curve at constant pressure ends before the strain from warming passes 1.7% in the mean or 3% in one direction.

#### Stiffness

The cell was strained by ±0.6% in each of the six Voigt directions, with shears as engineering strains, and its atoms were relaxed each time. x, y and z are the Cartesian axes in which the conventional cell's unit vectors are a = (1.000, 0.000, 0.000), b = (0.000, 1.000, 0.000), c = (0.000, 0.000, 1.000). Stresses are in GPa, and positive in tension.

| Strain | xx | yy | zz | yz | xz | xy | Energy (meV/atom) | Largest shift (Å) |
| --- | --- | --- | --- | --- | --- | --- | --- | --- |
| +xx | 0.772 | 0.192 | 0.292 | 0.000 | 0.000 | 0.000 | 0.236 | 0.004 |
| −xx | −0.805 | −0.210 | −0.308 | 0.000 | 0.000 | 0.000 | 0.243 | 0.004 |
| +yy | 0.192 | 0.772 | 0.292 | 0.000 | 0.000 | 0.000 | 0.236 | 0.004 |
| −yy | −0.210 | −0.805 | −0.308 | 0.000 | 0.000 | 0.000 | 0.243 | 0.004 |
| +zz | 0.294 | 0.294 | 0.879 | 0.000 | 0.000 | 0.000 | 0.271 | 0.001 |
| −zz | −0.307 | −0.307 | −0.938 | 0.000 | 0.000 | 0.000 | 0.282 | 0.001 |
| +yz | −0.003 | −0.002 | 0.000 | 0.102 | 0.000 | 0.000 | 0.031 | 0.009 |
| −yz | −0.003 | −0.003 | 0.000 | −0.102 | 0.000 | 0.000 | 0.031 | 0.009 |
| +xz | −0.002 | −0.003 | 0.000 | 0.000 | 0.102 | 0.000 | 0.031 | 0.009 |
| −xz | −0.002 | −0.003 | 0.000 | 0.000 | −0.102 | 0.000 | 0.031 | 0.009 |
| +xy | −0.003 | −0.003 | −0.003 | 0.000 | 0.000 | 0.213 | 0.065 | 0.003 |
| −xy | −0.003 | −0.003 | −0.003 | 0.000 | 0.000 | −0.213 | 0.065 | 0.003 |

Each column of the stiffness is the difference between two such stresses over 0.012. So C₁₁ = (0.772 − (−0.805))/0.012 = 131.4 GPa. Making the matrix symmetric and giving it the relaxed structure's symmetry changes no entry by more than 0.1 GPa.

| C (GPa) | xx | yy | zz | yz | xz | xy |
| --- | --- | --- | --- | --- | --- | --- |
| xx | 131.5 | 33.5 | 50.0 | 0.0 | 0.0 | 0.0 |
| yy | 33.5 | 131.5 | 50.0 | 0.0 | 0.0 | 0.0 |
| zz | 50.0 | 50.0 | 151.4 | 0.0 | 0.0 | 0.0 |
| yz | 0.0 | 0.0 | 0.0 | 17.0 | 0.0 | 0.0 |
| xz | 0.0 | 0.0 | 0.0 | 0.0 | 17.0 | 0.0 |
| xy | 0.0 | 0.0 | 0.0 | 0.0 | 0.0 | 35.6 |

Its least eigenvalue is 17.0 GPa, so it resists every strain. Its inverse is the compliance S, and one over the sum of S's upper left nine entries is the static bulk modulus under even pressure, 74.6 GPa.

#### Grüneisen parameters

The force constants were calculated again in each of the twelve strained cells. A mode with eigenvector e and angular frequency ω then has γᵢ = −⟨e|∂D/∂εᵢ|e⟩/(2ω²) = −∂ln ω/∂εᵢ, where D is the dynamical matrix, and its volume parameter is the mean of γ along x, y and z. The optical modes at Γ are these. Each tensor is given the relaxed structure's symmetry, since a supercell can have less. Modes within 0.005 THz share their mean.

| Mode | THz | Mostly | γ xx | γ yy | γ zz | γ volume |
| --- | --- | --- | --- | --- | --- | --- |
| 4 | 1.14 | Ga 84% | 1.93 | 1.93 | −1.03 | 0.94 |
| 5 | 1.15 | Ga 84% | 1.93 | 1.93 | −1.03 | 0.94 |
| 6 | 1.52 | Zn 55% | 3.08 | 3.08 | 1.97 | 2.71 |
| 7 | 1.52 | Zn 55% | 3.08 | 3.08 | 1.97 | 2.71 |
| 8 | 1.76 | Zn 62% | 3.41 | 3.41 | 1.49 | 2.77 |
| 9 | 1.76 | Zn 62% | 3.41 | 3.41 | 1.49 | 2.77 |
| 10 | 1.89 | Ga 98% | 2.04 | 2.04 | 1.82 | 1.97 |
| 11 | 1.89 | Ga 98% | 2.04 | 2.04 | 1.82 | 1.97 |
| 12 | 1.94 | Zn 56% | 3.17 | 3.17 | 1.01 | 2.45 |
| 13 | 1.94 | Zn 56% | 3.17 | 3.17 | 1.01 | 2.45 |
| 14 | 2.20 | Zn 55% | 2.22 | 2.22 | 1.80 | 2.08 |
| 15 | 2.20 | Zn 55% | 2.22 | 2.22 | 1.80 | 2.08 |
| 16 | 2.34 | Zn 84% | 2.59 | 2.59 | 3.85 | 3.01 |
| 17 | 2.38 | Ga 100% | 3.03 | 3.03 | 1.31 | 2.46 |
| 18 | 2.52 | Ga 100% | 3.35 | 3.35 | −0.51 | 2.07 |
| 19 | 2.57 | Ga 62% | 2.68 | 2.68 | 2.27 | 2.54 |
| 20 | 2.57 | Ga 62% | 2.68 | 2.68 | 2.27 | 2.54 |
| 21 | 2.72 | Ga 87% | 0.66 | 0.66 | 2.37 | 1.23 |
| 22 | 2.72 | Ga 87% | 0.66 | 0.66 | 2.37 | 1.23 |
| 23 | 2.92 | Ga 74% | 1.70 | 1.70 | 0.98 | 1.46 |
| 24 | 2.92 | Ga 74% | 1.70 | 1.70 | 0.98 | 1.46 |
| 25 | 2.93 | Ga 94% | 2.44 | 2.44 | 3.02 | 2.64 |
| 26 | 3.01 | Ga 92% | 2.24 | 2.24 | 1.95 | 2.15 |
| 27 | 3.08 | Ga 100% | 2.71 | 2.71 | 2.39 | 2.60 |
| 28 | 3.36 | Ga 100% | 2.39 | 2.39 | 1.52 | 2.10 |
| 29 | 3.41 | Ga 90% | 1.20 | 1.20 | 1.63 | 1.34 |
| 30 | 3.41 | Ga 90% | 1.20 | 1.20 | 1.63 | 1.34 |
| 31 | 3.44 | Ga 100% | 2.28 | 2.28 | 2.68 | 2.41 |
| 32 | 3.61 | Ga 71% | 2.26 | 2.26 | 1.11 | 1.87 |
| 33 | 3.64 | Ga 94% | 1.34 | 1.34 | 4.26 | 2.31 |
| 34 | 3.68 | Ga 84% | 1.88 | 1.88 | 2.01 | 1.93 |
| 35 | 3.69 | Ga 82% | 1.88 | 1.88 | 2.01 | 1.93 |
| 36 | 3.69 | Ga 82% | 1.88 | 1.88 | 2.01 | 1.93 |
| 37 | 3.74 | Ga 100% | 1.87 | 1.87 | 2.01 | 1.91 |
| 38 | 3.79 | Ga 100% | 1.80 | 1.80 | 2.70 | 2.10 |
| 39 | 3.81 | Ga 68% | 1.91 | 1.91 | 2.70 | 2.17 |
| 40 | 3.81 | Ga 68% | 1.91 | 1.91 | 2.70 | 2.17 |
| 41 | 4.11 | Ga 100% | 1.77 | 1.77 | 2.35 | 1.96 |
| 42 | 4.18 | Ga 54% | 2.02 | 2.02 | 2.14 | 2.06 |
| 43 | 4.18 | Ga 55% | 2.02 | 2.02 | 2.14 | 2.06 |
| 44 | 4.25 | Zn 62% | 2.03 | 2.03 | 2.14 | 2.06 |
| 45 | 4.26 | Zn 61% | 2.03 | 2.03 | 2.14 | 2.06 |
| 46 | 4.27 | Ga 86% | 1.50 | 1.50 | 1.63 | 1.55 |
| 47 | 4.33 | Ga 100% | 2.02 | 2.02 | 2.36 | 2.13 |
| 48 | 4.38 | Ga 88% | 0.19 | 0.19 | 3.71 | 1.37 |
| 49 | 4.61 | Ga 73% | 1.18 | 1.18 | 2.48 | 1.61 |
| 50 | 4.68 | Ga 100% | 1.90 | 1.90 | 1.25 | 1.69 |
| 51 | 4.88 | Ga 46% | 1.19 | 1.19 | 1.17 | 1.18 |
| 52 | 5.10 | Ga 100% | 1.53 | 1.53 | 1.67 | 1.58 |
| 53 | 5.13 | Ga 57% | 2.60 | 2.60 | 1.21 | 2.14 |
| 54 | 5.13 | Ga 57% | 2.60 | 2.60 | 1.21 | 2.14 |
| 55 | 5.15 | Ga 100% | 1.66 | 1.66 | 2.33 | 1.88 |
| 56 | 5.21 | Ga 96% | 1.45 | 1.45 | 2.32 | 1.74 |
| 57 | 5.21 | Ga 58% | 1.45 | 1.45 | 2.32 | 1.74 |
| 58 | 5.21 | Ga 55% | 1.45 | 1.45 | 2.32 | 1.74 |
| 59 | 5.40 | Ga 100% | 1.32 | 1.32 | 2.36 | 1.67 |
| 60 | 5.50 | Zn 85% | 0.87 | 0.87 | 4.39 | 2.04 |
| 61 | 5.51 | Zn 83% | 0.95 | 0.95 | 4.18 | 2.03 |
| 62 | 5.56 | Ga 100% | 1.08 | 1.08 | 2.20 | 1.45 |
| 63 | 5.80 | Ga 56% | 1.98 | 1.98 | 1.65 | 1.87 |
| 64 | 5.80 | Ga 56% | 1.98 | 1.98 | 1.65 | 1.87 |
| 65 | 6.20 | Co 72% | 2.42 | 2.42 | 1.02 | 1.96 |
| 66 | 6.20 | Co 72% | 2.42 | 2.42 | 1.02 | 1.96 |
| 67 | 6.40 | Co 56% | 2.26 | 2.26 | 1.35 | 1.95 |
| 68 | 6.40 | Co 56% | 2.26 | 2.26 | 1.35 | 1.95 |
| 69 | 6.48 | Co 90% | 0.87 | 0.87 | 4.30 | 2.01 |
| 70 | 6.76 | Zn 59% | 1.21 | 1.21 | 2.41 | 1.61 |
| 71 | 7.29 | Zn 96% | 0.37 | 0.37 | 4.98 | 1.90 |
| 72 | 7.93 | Co 49% | 0.77 | 0.77 | 4.48 | 2.01 |

Over the whole mesh, with the branches numbered by frequency at each wave vector:

| Branch | Range (THz) | Mean γ | Its standard deviation | Heat capacity at 300 K (k) | Mostly |
| --- | --- | --- | --- | --- | --- |
| 1 | 0.30 to 1.52 | 2.25 | 0.43 | 0.998 | Ga 73% |
| 2 | 0.34 to 1.54 | 2.12 | 0.42 | 0.997 | Ga 68% |
| 3 | 0.54 to 1.58 | 2.22 | 0.58 | 0.996 | Ga 64% |
| 4 | 0.88 to 1.62 | 2.55 | 0.69 | 0.995 | Ga 57% |
| 5 | 1.18 to 1.67 | 2.21 | 0.47 | 0.995 | Ga 65% |
| 6 | 1.52 to 1.76 | 2.34 | 0.35 | 0.994 | Ga 57% |
| 7 | 1.54 to 1.82 | 2.42 | 0.29 | 0.994 | Ga 53% |
| 8 | 1.67 to 1.89 | 2.34 | 0.31 | 0.993 | Ga 56% |
| 9 | 1.71 to 2.01 | 2.34 | 0.32 | 0.992 | Ga 57% |
| 10 | 1.82 to 2.05 | 2.17 | 0.25 | 0.992 | Ga 62% |
| 11 | 1.87 to 2.09 | 2.07 | 0.20 | 0.991 | Ga 70% |
| 12 | 1.92 to 2.20 | 2.13 | 0.19 | 0.991 | Ga 69% |
| 13 | 1.96 to 2.23 | 2.12 | 0.23 | 0.991 | Ga 66% |
| 14 | 2.15 to 2.32 | 2.07 | 0.15 | 0.990 | Ga 66% |
| 15 | 2.18 to 2.43 | 2.06 | 0.22 | 0.989 | Ga 71% |
| 16 | 2.27 to 2.45 | 2.07 | 0.23 | 0.988 | Ga 78% |
| 17 | 2.35 to 2.50 | 2.10 | 0.24 | 0.988 | Ga 78% |
| 18 | 2.40 to 2.52 | 2.05 | 0.26 | 0.987 | Ga 79% |
| 19 | 2.43 to 2.62 | 2.06 | 0.27 | 0.987 | Ga 74% |
| 20 | 2.47 to 2.64 | 2.05 | 0.28 | 0.986 | Ga 72% |
| 21 | 2.52 to 2.75 | 1.85 | 0.26 | 0.985 | Ga 74% |
| 22 | 2.59 to 2.81 | 1.80 | 0.25 | 0.985 | Ga 78% |
| 23 | 2.69 to 2.92 | 1.82 | 0.23 | 0.983 | Ga 73% |
| 24 | 2.81 to 2.97 | 1.85 | 0.26 | 0.982 | Ga 71% |
| 25 | 2.86 to 3.09 | 2.09 | 0.28 | 0.981 | Ga 75% |
| 26 | 2.97 to 3.23 | 2.23 | 0.15 | 0.980 | Ga 71% |
| 27 | 3.02 to 3.24 | 2.15 | 0.20 | 0.979 | Ga 76% |
| 28 | 3.11 to 3.34 | 2.00 | 0.26 | 0.978 | Ga 82% |
| 29 | 3.17 to 3.43 | 2.05 | 0.22 | 0.977 | Ga 82% |
| 30 | 3.21 to 3.47 | 2.04 | 0.18 | 0.976 | Ga 83% |
| 31 | 3.28 to 3.48 | 2.05 | 0.15 | 0.976 | Ga 82% |
| 32 | 3.36 to 3.64 | 2.05 | 0.17 | 0.975 | Ga 77% |
| 33 | 3.40 to 3.74 | 2.10 | 0.13 | 0.973 | Ga 84% |
| 34 | 3.43 to 3.85 | 2.01 | 0.12 | 0.972 | Ga 82% |
| 35 | 3.55 to 3.89 | 1.89 | 0.12 | 0.970 | Ga 85% |
| 36 | 3.61 to 3.95 | 1.87 | 0.16 | 0.970 | Ga 85% |
| 37 | 3.70 to 3.97 | 1.89 | 0.09 | 0.968 | Ga 85% |
| 38 | 3.76 to 4.02 | 1.88 | 0.12 | 0.968 | Ga 85% |
| 39 | 3.83 to 4.18 | 1.85 | 0.08 | 0.967 | Ga 86% |
| 40 | 3.90 to 4.21 | 1.83 | 0.10 | 0.966 | Ga 84% |
| 41 | 3.97 to 4.28 | 1.87 | 0.09 | 0.965 | Ga 83% |
| 42 | 4.04 to 4.30 | 1.85 | 0.09 | 0.963 | Ga 80% |
| 43 | 4.15 to 4.35 | 1.79 | 0.10 | 0.962 | Ga 78% |
| 44 | 4.16 to 4.40 | 1.77 | 0.09 | 0.961 | Ga 76% |
| 45 | 4.25 to 4.46 | 1.81 | 0.07 | 0.960 | Ga 75% |
| 46 | 4.32 to 4.52 | 1.78 | 0.12 | 0.959 | Ga 77% |
| 47 | 4.41 to 4.65 | 1.80 | 0.11 | 0.958 | Ga 77% |
| 48 | 4.43 to 4.67 | 1.79 | 0.10 | 0.957 | Ga 71% |
| 49 | 4.57 to 4.70 | 1.71 | 0.12 | 0.955 | Ga 68% |
| 50 | 4.63 to 4.77 | 1.72 | 0.12 | 0.954 | Ga 70% |
| 51 | 4.66 to 4.86 | 1.73 | 0.18 | 0.953 | Ga 68% |
| 52 | 4.70 to 5.06 | 1.81 | 0.15 | 0.952 | Ga 71% |
| 53 | 4.80 to 5.07 | 1.88 | 0.14 | 0.951 | Ga 71% |
| 54 | 4.83 to 5.10 | 1.78 | 0.13 | 0.949 | Ga 78% |
| 55 | 4.92 to 5.14 | 1.84 | 0.14 | 0.949 | Ga 78% |
| 56 | 4.93 to 5.20 | 1.89 | 0.10 | 0.946 | Ga 75% |
| 57 | 5.00 to 5.29 | 1.96 | 0.10 | 0.945 | Ga 69% |
| 58 | 5.01 to 5.35 | 1.96 | 0.11 | 0.944 | Ga 65% |
| 59 | 5.27 to 5.53 | 1.75 | 0.08 | 0.940 | Ga 71% |
| 60 | 5.41 to 5.54 | 1.76 | 0.06 | 0.939 | Ga 69% |
| 61 | 5.47 to 5.63 | 1.79 | 0.08 | 0.937 | Ga 62% |
| 62 | 5.55 to 5.79 | 1.84 | 0.07 | 0.935 | Ga 60% |
| 63 | 5.67 to 5.80 | 1.73 | 0.06 | 0.932 | Ga 66% |
| 64 | 5.69 to 6.12 | 1.78 | 0.11 | 0.930 | Ga 41% |
| 65 | 6.14 to 6.44 | 1.89 | 0.03 | 0.920 | Co 49% |
| 66 | 6.21 to 6.45 | 1.88 | 0.03 | 0.919 | Co 63% |
| 67 | 6.29 to 6.51 | 1.89 | 0.03 | 0.917 | Co 63% |
| 68 | 6.35 to 6.61 | 1.88 | 0.04 | 0.915 | Co 57% |
| 69 | 6.39 to 6.75 | 1.87 | 0.05 | 0.912 | Co 44% |
| 70 | 6.63 to 7.11 | 1.89 | 0.05 | 0.903 | Zn 60% |
| 71 | 7.18 to 7.40 | 1.92 | 0.03 | 0.893 | Zn 78% |
| 72 | 7.64 to 7.96 | 1.98 | 0.01 | 0.879 | Co 50% |

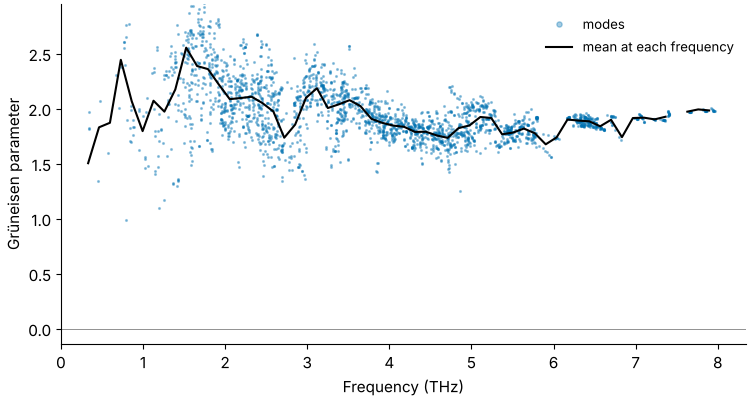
The volume Grüneisen parameters of 2,500 modes of S91 picked at random from the mesh, of which 17 lie outside the plot. A positive one softens as the crystal swells. Modes with a negative one hold 0.0% of the heat capacity at 300 K.

#### Expansion to first order

Warming at a fixed cell builds up a thermal pressure, positive in compression, whose slope with temperature is Σ c·γᵢ/V over the modes, where c is a mode's heat capacity. Letting the cell yield turns that into α = S·Σ c·γ/V. At 300 K, Cv = 2.8918 k per atom and V = 16.266 Å³ per atom, so Cv/V = 2.4546 MPa/K.

| Direction | γ, weighted by heat capacity | Thermal pressure's slope (MPa/K) | α (10⁻⁶/K) |
| --- | --- | --- | --- |
| xx | 1.929 | 4.734 | 23.27 |
| yy | 1.929 | 4.734 | 23.27 |
| zz | 2.054 | 5.041 | 17.92 |
| yz | 0.000 | 0.000 | 0.00 |
| xz | 0.000 | 0.000 | 0.00 |
| xy | 0.000 | 0.000 | 0.00 |

The first three add up to a volume coefficient of 64.5×10⁻⁶/K, and the shears are engineering strains. The tensor's principal values are 17.9, 23.3, 23.3×10⁻⁶/K. Zero-point motion alone swells the static cell by 0.59% in volume. The heat capacity at constant pressure adds T·V·α·C·α, which is 0.1098 k per atom at 300 K.

| T (K) | γ = αBV/Cv | α along a (10⁻⁶/K) | along b | along c | α volume | Volume over the static one (%) | Cp (J/(K mol of atoms)) |
| --- | --- | --- | --- | --- | --- | --- | --- |
| 30 | 2.186 | 6.24 | 6.24 | 1.33 | 13.80 | 0.605 | 4.619 |
| 40 | 2.123 | 9.42 | 9.42 | 3.05 | 21.90 | 0.623 | 7.551 |
| 50 | 2.079 | 12.10 | 12.10 | 5.01 | 29.21 | 0.649 | 10.299 |
| 75 | 2.020 | 16.69 | 16.69 | 9.34 | 42.72 | 0.740 | 15.555 |
| 100 | 1.994 | 19.23 | 19.23 | 12.28 | 50.74 | 0.858 | 18.786 |
| 125 | 1.980 | 20.69 | 20.69 | 14.16 | 55.53 | 0.991 | 20.774 |
| 150 | 1.973 | 21.57 | 21.57 | 15.39 | 58.53 | 1.134 | 22.058 |
| 200 | 1.965 | 22.53 | 22.53 | 16.79 | 61.85 | 1.436 | 23.563 |
| 250 | 1.961 | 23.00 | 23.00 | 17.51 | 63.51 | 1.750 | 24.406 |
| 300 | 1.959 | 23.27 | 23.27 | 17.92 | 64.46 | 2.070 | 24.956 |
| 350 | 1.958 | 23.43 | 23.43 | 18.17 | 65.04 | 2.394 | 25.361 |
| 400 | 1.957 | 23.54 | 23.54 | 18.34 | 65.42 | 2.720 | 25.684 |
| 450 | 1.956 | 23.61 | 23.61 | 18.46 | 65.69 | 3.048 | 25.958 |
| 500 | 1.956 | 23.66 | 23.66 | 18.55 | 65.88 | 3.377 | 26.202 |
| 600 | 1.955 | 23.73 | 23.73 | 18.66 | 66.13 | 4.037 | 26.635 |
| 700 | 1.955 | 23.78 | 23.78 | 18.73 | 66.28 | 4.699 | 27.027 |
| 800 | 1.955 | 23.80 | 23.80 | 18.77 | 66.38 | 5.362 | 27.396 |

Under 30 K the mesh is too coarse for the few modes that count. By 900 K the strain from warming has passed 1.7% in the mean or 3% in one direction, and a theory of first order gives no value.

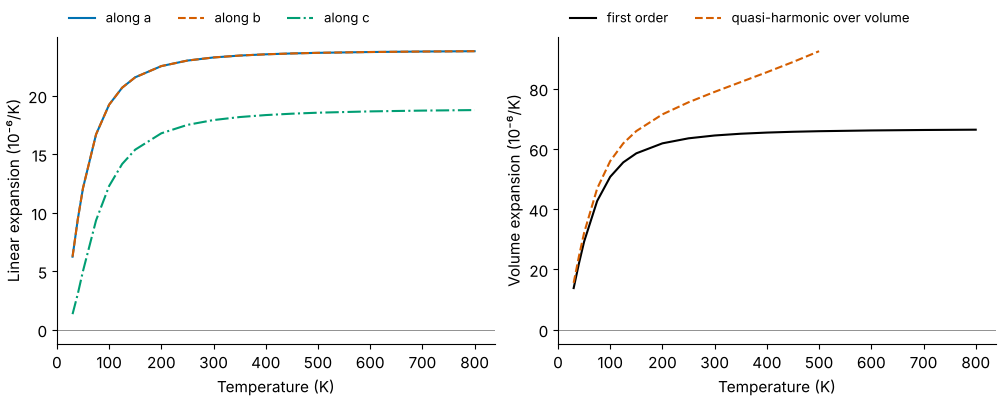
The coefficients of thermal expansion of S91, along the conventional cell's axes to first order (left) and of its volume (right). The first-order curves end before the strain from warming passes 1.7% in the mean or 3% in one direction. The quasi-harmonic curve ends where its least free energy leaves the volumes in the fit, or at 1,000 K.

#### The quasi-harmonic approximation over volume

At each of these volumes the cell's shape and the atoms were relaxed in the static potential, and the phonons were calculated again. Energies are in meV per atom, the static one being measured from the static minimum.

| Change (%) | Volume (Å³/atom) | Static energy | Static pressure (GPa) | Lowest mode (THz) | Mean (THz) | Phonons' free energy at 0 K | 300 K | 600 K | 900 K | In the fit |
| --- | --- | --- | --- | --- | --- | --- | --- | --- | --- | --- |
| −3.5 | 15.696 | 4.99 | 2.919 | 0.32 | 4.127 | 25.60 | −38.27 | −186.51 | −374.79 | yes |
| −2.0 | 15.940 | 1.58 | 1.589 | 0.31 | 4.010 | 24.87 | −40.67 | −191.19 | −381.77 | yes |
| −1.0 | 16.103 | 0.39 | 0.770 | 0.31 | 3.933 | 24.40 | −42.29 | −194.34 | −386.48 | yes |
| 0.0 | 16.266 | 0.00 | 0.000 | 0.30 | 3.859 | 23.94 | −43.89 | −197.46 | −391.13 | yes |
| 1.0 | 16.428 | 0.37 | −0.723 | 0.30 | 3.785 | 23.48 | −45.52 | −200.63 | −395.86 | yes |
| 2.0 | 16.591 | 1.45 | −1.402 | 0.29 | 3.718 | 23.06 | −47.01 | −203.54 | −400.20 | yes |
| 3.5 | 16.835 | 4.32 | −2.349 | 0.29 | 3.612 | 22.41 | −49.48 | −208.37 | −407.42 | yes |
| 5.0 | 17.079 | 8.56 | −3.216 | 0.28 | 3.502 | 21.73 | −52.18 | −213.66 | −415.33 | yes |
| 7.0 | 17.404 | 16.13 | −4.254 | 0.28 | 3.402 | 21.10 | −54.44 | −218.08 | −421.93 | no |
| 9.5 | 17.811 | 28.38 | −5.364 | 0.27 | 3.225 | 20.00 | −59.34 | −227.73 | −436.36 | no |

Modes that are imaginary or under 0.1 THz are left out of the sums, and take their entropy with them. So the fit uses the longest run of volumes round the static one in which a real lowest mode keeps a third of its frequency, the share that is left out changes by under 0.05%, the cell relaxed, and the results lie on smooth curves.

The static energy is fitted by a third-order Birch–Murnaghan curve, which gives the calculated pressures within 0.01 GPa, and the phonons' free energy by a parabola, which misses it at 300 K by at most 0.103 meV per atom. Their sum F is least at the equilibrium volume. There B = V·∂²F/∂V², α = (∂s/∂V)/B with s the entropy, and Cp = Cv + T·V·B·α².

| T (K) | Volume (Å³/atom) | B (GPa) | α volume (10⁻⁶/K) | The same to first order | Cp (J/(K mol of atoms)) |
| --- | --- | --- | --- | --- | --- |
| 0 | 16.3652 | 73.0 | 0.0 | 0.0 | 0.000 |
| 50 | 16.3756 | 72.5 | 32.1 | 29.2 | 10.470 |
| 75 | 16.3919 | 71.8 | 46.8 | 42.7 | 15.746 |
| 100 | 16.4129 | 71.1 | 56.0 | 50.7 | 18.978 |
| 125 | 16.4375 | 70.3 | 61.8 | 55.5 | 20.968 |
| 150 | 16.4637 | 69.5 | 65.9 | 58.5 | 22.258 |
| 200 | 16.5204 | 67.9 | 71.5 | 61.8 | 23.794 |
| 250 | 16.5813 | 66.2 | 75.5 | 63.5 | 24.693 |
| 300 | 16.6456 | 64.5 | 78.9 | 64.5 | 25.324 |
| 350 | 16.7126 | 62.7 | 82.2 | 65.0 | 25.832 |
| 400 | 16.7828 | 61.0 | 85.5 | 65.4 | 26.286 |
| 450 | 16.8561 | 59.2 | 88.8 | 65.7 | 26.720 |
| 500 | 16.9328 | 57.3 | 92.4 | 65.9 | 27.155 |

By 600 K the least free energy has left the volumes in the fit, and no value is given.

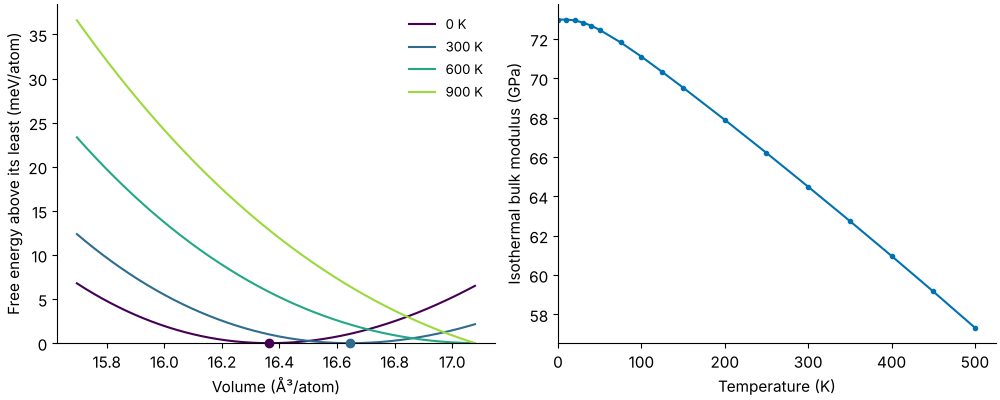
The fitted quasi-harmonic free energy of S91 against volume, each curve measured from its own lowest value, with a dot on each minimum that lies inside the range (left). The bulk modulus is the curvature at the minimum (right).

#### Error bars

The first-order calculation was repeated with a supercell of 192 atoms, a mesh of 8×8×4 and strains of ±1.0%. Its lowest mode is 0.39 THz. At 300 K the two runs give the following.

| Run | α along a (10⁻⁶/K) | along b | along c | α volume | γ = αBV/Cv | Static B (GPa) | Cp (J/(K mol of atoms)) | Entropy (J/(K mol of atoms)) |
| --- | --- | --- | --- | --- | --- | --- | --- | --- |
| Main | 23.27 | 23.27 | 17.92 | 64.46 | 1.96 | 74.60 | 24.96 | 39.98 |
| Repeated | 23.39 | 23.39 | 18.20 | 64.99 | 1.98 | 74.66 | 24.97 | 39.98 |

The fit over volume was repeated without an outer volume.

| Fit | B (GPa) | α volume (10⁻⁶/K) |
| --- | --- | --- |
| All volumes | 64.49 | 78.93 |
| Without the smallest | 63.36 | 80.53 |
| Without the largest | 66.78 | 73.48 |

| Value | Source | Arithmetic | Change |
| --- | --- | --- | --- |
| Volume expansion, first order (10⁻⁶/K) | supercell, mesh and strain | 64.99 − 64.46 | 0.53 |
| Volume expansion, first order (10⁻⁶/K) | the two theories | 78.93 − 64.46 | 14.47 |
| Volume expansion, quasi-harmonic over volume (10⁻⁶/K) | the two theories | 64.46 − 78.93 | −14.47 |
| Volume expansion, quasi-harmonic over volume (10⁻⁶/K) | the fit's range | 73.48 − 78.93 | −5.45 |
| Grüneisen parameter, αBV/Cv | supercell, mesh and strain | 1.98 − 1.96 | 0.02 |
| Grüneisen parameter, αBV/Cv | the two theories | 14.47 × 0.0304, which is BV/Cv in 10⁶ K | 0.44 |
| Cp (J/(K mol of atoms)) | supercell, mesh and strain | 24.97 − 24.96 | 0.01 |
| Cp (J/(K mol of atoms)) | the expansion's bar | 2 × 14.48/64.46 × 0.91, which is Cp − Cv | 0.41 |
| Vibrational entropy (J/(K mol of atoms)) | supercell, mesh and strain | 39.98 − 39.98 | 0.00 |
| Static bulk modulus (GPa) | supercell, mesh and strain | 74.66 − 74.60 | 0.06 |
| Bulk modulus, quasi-harmonic over volume (GPa) | the fit's range | 66.78 − 64.49 | 2.29 |

A value's bar is the root of the sum of the squares of its changes, and at least one in the last place that is printed.

### The polymorph's values

| At 300 K | Value | Error bar | The bar covers |
| --- | --- | --- | --- |
| Volume expansion, first order (10⁻⁶/K) | 64.5 | ±14.5 | supercell, mesh and strain; the two theories |
| Volume expansion, quasi-harmonic over volume (10⁻⁶/K) | 78.9 | ±15.5 | the two theories; the fit's range |
| Grüneisen parameter, αBV/Cv | 1.96 | ±0.44 | supercell, mesh and strain; the two theories |
| Cp (J/(K mol of atoms)) | 24.96 | ±0.41 | supercell, mesh and strain; the expansion's bar |
| Vibrational entropy (J/(K mol of atoms)) | 39.98 | ±0.01 | supercell, mesh and strain |
| Static bulk modulus (GPa) | 74.6 | ±0.1 | supercell, mesh and strain |
| Bulk modulus, quasi-harmonic over volume (GPa) | 64.5 | ±2.3 | the fit's range |
| Cp (J/(g K)) | 0.368 | ±0.006 | supercell, mesh and strain; the expansion's bar |
| Debye temperature of the hot limit, from the mean square frequency (K) | 259 | not calculated | nothing |

The linear expansion of S91 at 300 K, to first order and in 10⁻⁶/K, is:

| Run | Along a | Along b | Along c | Least principal value | Middle | Greatest |
| --- | --- | --- | --- | --- | --- | --- |
| Main | 23.3 | 23.3 | 17.9 | 17.9 | 23.3 | 23.3 |
| Repeated with other settings | 23.4 | 23.4 | 18.2 | 18.2 | 23.4 | 23.4 |

As a test, six supercells were drawn from the harmonic phonons' own distribution of displacements, with zero-point motion. This is the rms force that the harmonic constants miss in them, as a share of the whole, at the first of 100, 300 and 600 K where it passes 40%. A large share need not shift an element's mean frequency much.

| T (K) | All atoms of S91 | Co | Zn | Ga |
| --- | --- | --- | --- | --- |
| 600 | 45% | 40% | 47% | 46% |

No bar covers anharmonicity beyond the quasi-harmonic level or the functional's error. In S91 45% of the rms force at 600 K isn't harmonic, so its values at that temperature and above are rough. Values above room temperature assume that the phase survives. The electrons' heat capacity is left out.

## Thermal conductivity of the lattice of polymorph S91

The phonons here are calculated in the learned interatomic potential that was used for the structure search.

Phonons carry heat in two ways. Each mode travels as a particle until it is scattered, which gives κ = Σ c·v·v·τ/V from its heat capacity c, group velocity v and lifetime τ. Where branches lie closer together than their widths, heat also passes between them like a wave. That second part, the coherence, comes from the terms of the Green–Kubo formula that join two different branches at one wave vector, each weighted by a Lorentzian of their difference in frequency with the sum of their widths. It is negligible in simple crystals, but its share grows with temperature, and it can dominate in large or soft cells. Both need the modes' widths, and so the cubic part of the energy.

### Polymorph S91

The structure (24 atoms in the primitive cell) is at rest in the potential, and its harmonic constants come from a supercell of 384 atoms.

#### How anharmonic it is

Six supercells were drawn at each temperature from the harmonic phonons' own distribution of displacements, with zero-point motion and without modes under 0.3 THz. The measure is the rms of the force that the harmonic constants miss, over the rms of the whole force. Perturbation theory is taken here to be rough where that passes 0.4.

| T (K) | All atoms | Co | Zn | Ga |
| --- | --- | --- | --- | --- |
| 100 | 0.198 | 0.166 | 0.184 | 0.213 |
| 300 | 0.331 | 0.295 | 0.318 | 0.346 |
| 600 | 0.451 | 0.395 | 0.466 | 0.456 |

#### Third-order force constants

Each atom of the primitive cell was moved by ±0.03 Å along each axis, together with each atom within 5.52 Å of it, in a supercell of 96 atoms. That took 37,152 supercells. From the force F on a third atom, Φ = −[F(+,+) − F(+,−) − F(−,+) + F(−,−)]/(4h²), where h is the step. The constants were kept for the 23,304 ordered sets of three atoms, the first in the primitive cell, that all lie within that range of one another. They should not depend on the order of the three, and averaging over the orders changed them by 3.34%. They should also sum to zero over any one atom, since moving the whole crystal costs nothing. The cut-off breaks that rule slightly, and restoring it changed them by 2.15%.

#### Widths

A mode decays into two others, or merges with one, at a rate given by the golden rule, and its width is that rate over 2π. The sum runs over a mesh of 245 wave vectors, of which 30 are distinct, with tetrahedra for the conservation of energy. Natural isotopes add a width that doesn't depend on temperature. Widths here are full widths in THz, and a lifetime is τ = 1/(2π × width). These are the optical modes at Γ. The rule fails for a mode that is wider than its frequency, and overstates the isotopes' width in a flat branch. Modes within 0.005 THz, as those are that symmetry makes equal, share their mean width.

| Mode | THz | Width at 100 K | 300 K | 600 K | From isotopes | Lifetime at 300 K (ps) |
| --- | --- | --- | --- | --- | --- | --- |
| 4 | 1.14 | 0.0155 | 0.0543 | 0.1103 | 0.0000 | 2.93 |
| 5 | 1.14 | 0.0155 | 0.0543 | 0.1103 | 0.0000 | 2.93 |
| 6 | 1.52 | 0.0398 | 0.1375 | 0.2789 | 0.0016 | 1.14 |
| 7 | 1.52 | 0.0398 | 0.1375 | 0.2789 | 0.0016 | 1.14 |
| 8 | 1.76 | 0.0350 | 0.1272 | 0.2594 | 0.0015 | 1.24 |
| 9 | 1.76 | 0.0350 | 0.1272 | 0.2594 | 0.0015 | 1.24 |
| 10 | 1.89 | 0.0477 | 0.1675 | 0.3405 | 0.0003 | 0.948 |
| 11 | 1.89 | 0.0477 | 0.1675 | 0.3405 | 0.0003 | 0.948 |
| 12 | 1.94 | 0.0388 | 0.1387 | 0.2823 | 0.0015 | 1.14 |
| 13 | 1.94 | 0.0388 | 0.1387 | 0.2823 | 0.0015 | 1.14 |
| 14 | 2.20 | 0.0378 | 0.1344 | 0.2734 | 0.0010 | 1.18 |
| 15 | 2.20 | 0.0378 | 0.1344 | 0.2734 | 0.0010 | 1.18 |
| 16 | 2.34 | 0.0516 | 0.1725 | 0.3489 | 0.0004 | 0.920 |
| 17 | 2.38 | 0.0560 | 0.2025 | 0.4130 | 0.0005 | 0.784 |
| 18 | 2.52 | 0.0511 | 0.1809 | 0.3678 | 0.0011 | 0.875 |
| 19 | 2.57 | 0.0596 | 0.2096 | 0.4260 | 0.0008 | 0.757 |
| 20 | 2.57 | 0.0596 | 0.2096 | 0.4260 | 0.0008 | 0.757 |
| 21 | 2.72 | 0.0324 | 0.1162 | 0.2368 | 0.0004 | 1.37 |
| 22 | 2.72 | 0.0324 | 0.1162 | 0.2368 | 0.0004 | 1.37 |
| 23 | 2.92 | 0.0346 | 0.1253 | 0.2556 | 0.0013 | 1.26 |
| 24 | 2.92 | 0.0346 | 0.1253 | 0.2556 | 0.0013 | 1.26 |
| 25 | 2.93 | 0.0601 | 0.2053 | 0.4164 | 0.0004 | 0.774 |
| 26 | 3.01 | 0.0511 | 0.1778 | 0.3611 | 0.0008 | 0.891 |
| 27 | 3.08 | 0.1215 | 0.3841 | 0.7730 | 0.0019 | 0.412 |
| 28 | 3.36 | 0.0776 | 0.2473 | 0.4982 | 0.0009 | 0.641 |
| 29 | 3.41 | 0.0277 | 0.0917 | 0.1853 | 0.0009 | 1.72 |
| 30 | 3.41 | 0.0277 | 0.0917 | 0.1853 | 0.0009 | 1.72 |
| 31 | 3.44 | 0.0830 | 0.2702 | 0.5453 | 0.0018 | 0.585 |
| 32 | 3.61 | 0.0829 | 0.2625 | 0.5284 | 0.0011 | 0.604 |
| 33 | 3.64 | 0.0492 | 0.1632 | 0.3300 | 0.0006 | 0.971 |
| 34 | 3.69 | 0.0613 | 0.1963 | 0.3956 | 0.0011 | 0.806 |
| 35 | 3.69 | 0.0613 | 0.1963 | 0.3956 | 0.0011 | 0.806 |
| 36 | 3.69 | 0.0613 | 0.1963 | 0.3956 | 0.0011 | 0.806 |
| 37 | 3.74 | 0.1090 | 0.3379 | 0.6789 | 0.0016 | 0.469 |
| 38 | 3.79 | 0.1039 | 0.3270 | 0.6578 | 0.0016 | 0.484 |
| 39 | 3.81 | 0.0712 | 0.2269 | 0.4570 | 0.0011 | 0.698 |
| 40 | 3.81 | 0.0712 | 0.2269 | 0.4570 | 0.0011 | 0.698 |
| 41 | 4.11 | 0.1571 | 0.4681 | 0.9364 | 0.0011 | 0.339 |
| 42 | 4.18 | 0.0837 | 0.2456 | 0.4904 | 0.0014 | 0.644 |
| 43 | 4.18 | 0.0837 | 0.2456 | 0.4904 | 0.0014 | 0.644 |
| 44 | 4.25 | 0.0571 | 0.1691 | 0.3381 | 0.0023 | 0.929 |
| 45 | 4.25 | 0.0571 | 0.1691 | 0.3381 | 0.0023 | 0.929 |
| 46 | 4.27 | 0.0533 | 0.1678 | 0.3378 | 0.0018 | 0.938 |
| 47 | 4.33 | 0.0566 | 0.1679 | 0.3357 | 0.0013 | 0.941 |
| 48 | 4.38 | 0.0743 | 0.2185 | 0.4365 | 0.0019 | 0.722 |
| 49 | 4.61 | 0.0780 | 0.2353 | 0.4716 | 0.0042 | 0.665 |
| 50 | 4.68 | 0.1173 | 0.3456 | 0.6904 | 0.0018 | 0.458 |
| 51 | 4.88 | 0.0479 | 0.1445 | 0.2894 | 0.0013 | 1.09 |
| 52 | 5.10 | 0.1075 | 0.2960 | 0.5870 | 0.0015 | 0.535 |
| 53 | 5.13 | 0.1019 | 0.2894 | 0.5759 | 0.0073 | 0.536 |
| 54 | 5.13 | 0.1019 | 0.2894 | 0.5759 | 0.0073 | 0.536 |
| 55 | 5.15 | 0.1545 | 0.4264 | 0.8458 | 0.0012 | 0.372 |
| 56 | 5.21 | 0.0889 | 0.2453 | 0.4866 | 0.0023 | 0.643 |
| 57 | 5.21 | 0.0889 | 0.2453 | 0.4866 | 0.0023 | 0.643 |
| 58 | 5.21 | 0.0889 | 0.2453 | 0.4866 | 0.0023 | 0.643 |
| 59 | 5.40 | 0.1108 | 0.3014 | 0.5969 | 0.0009 | 0.526 |
| 60 | 5.50 | 0.1266 | 0.3480 | 0.6899 | 0.0150 | 0.438 |
| 61 | 5.51 | 0.0749 | 0.2084 | 0.4139 | 0.0074 | 0.737 |
| 62 | 5.56 | 0.1664 | 0.4495 | 0.8894 | 0.0008 | 0.353 |
| 63 | 5.80 | 0.1279 | 0.3465 | 0.6858 | 0.0014 | 0.458 |
| 64 | 5.80 | 0.1279 | 0.3465 | 0.6858 | 0.0014 | 0.458 |
| 65 | 6.20 | 0.1655 | 0.4448 | 0.8796 | 0.0002 | 0.358 |
| 66 | 6.20 | 0.1655 | 0.4448 | 0.8796 | 0.0002 | 0.358 |
| 67 | 6.40 | 0.1591 | 0.4198 | 0.8284 | 0.0013 | 0.378 |
| 68 | 6.40 | 0.1591 | 0.4198 | 0.8284 | 0.0013 | 0.378 |
| 69 | 6.48 | 0.1045 | 0.2742 | 0.5408 | 0.0002 | 0.580 |
| 70 | 6.76 | 0.1182 | 0.3035 | 0.5971 | 0.0050 | 0.516 |
| 71 | 7.29 | 0.0848 | 0.2137 | 0.4193 | 0.0937 | 0.518 |
| 72 | 7.93 | 0.1752 | 0.4362 | 0.8545 | 0.0292 | 0.342 |

Over the whole mesh at 300 K, with the branches numbered by frequency and the means weighted by heat capacity:

| Branch | Mean THz | Heat capacity (kJ/(m³ K)) | Mean speed (km/s) | Mean width (THz) | Particle conductivity (mW/(m K)) |
| --- | --- | --- | --- | --- | --- |
| 1 | 0.98 | 35.1 | 1.435 | 0.0566 | 125.0 |
| 2 | 1.19 | 35.1 | 1.063 | 0.0652 | 116.0 |
| 3 | 1.38 | 35.1 | 1.006 | 0.0846 | 127.6 |
| 4 | 1.46 | 35.2 | 0.627 | 0.1149 | 21.9 |
| 5 | 1.55 | 35.2 | 0.503 | 0.1048 | 9.6 |
| 6 | 1.62 | 35.2 | 0.464 | 0.1117 | 5.3 |
| 7 | 1.72 | 35.1 | 0.390 | 0.1281 | 2.8 |
| 8 | 1.79 | 35.1 | 0.361 | 0.1300 | 2.8 |
| 9 | 1.88 | 35.1 | 0.483 | 0.1325 | 17.5 |
| 10 | 1.95 | 35.1 | 0.427 | 0.1266 | 8.7 |
| 11 | 2.00 | 35.1 | 0.471 | 0.1288 | 4.1 |
| 12 | 2.07 | 35.0 | 0.475 | 0.1355 | 4.1 |
| 13 | 2.11 | 35.0 | 0.472 | 0.1297 | 5.7 |
| 14 | 2.22 | 35.0 | 0.448 | 0.1419 | 4.7 |
| 15 | 2.27 | 35.0 | 0.481 | 0.1481 | 3.5 |
| 16 | 2.36 | 34.9 | 0.365 | 0.1519 | 2.0 |
| 17 | 2.41 | 34.9 | 0.442 | 0.1589 | 2.9 |
| 18 | 2.46 | 34.9 | 0.480 | 0.1403 | 8.0 |
| 19 | 2.51 | 34.9 | 0.427 | 0.1582 | 3.0 |
| 20 | 2.56 | 34.9 | 0.439 | 0.1651 | 3.1 |
| 21 | 2.63 | 34.9 | 0.403 | 0.1481 | 3.2 |
| 22 | 2.67 | 34.8 | 0.467 | 0.1224 | 5.6 |
| 23 | 2.84 | 34.8 | 0.560 | 0.1355 | 7.3 |
| 24 | 2.89 | 34.7 | 0.449 | 0.1404 | 4.5 |
| 25 | 2.97 | 34.7 | 0.409 | 0.1848 | 2.3 |
| 26 | 3.05 | 34.7 | 0.403 | 0.2280 | 2.1 |
| 27 | 3.13 | 34.6 | 0.549 | 0.2327 | 3.8 |
| 28 | 3.22 | 34.6 | 0.567 | 0.1925 | 4.2 |
| 29 | 3.29 | 34.6 | 0.466 | 0.2248 | 2.8 |
| 30 | 3.37 | 34.5 | 0.424 | 0.2243 | 2.0 |
| 31 | 3.41 | 34.5 | 0.376 | 0.2080 | 1.8 |
| 32 | 3.49 | 34.5 | 0.620 | 0.2535 | 3.8 |
| 33 | 3.58 | 34.4 | 0.536 | 0.2380 | 3.3 |
| 34 | 3.67 | 34.4 | 0.518 | 0.2257 | 2.7 |
| 35 | 3.75 | 34.3 | 0.370 | 0.2289 | 1.4 |
| 36 | 3.79 | 34.3 | 0.428 | 0.2486 | 1.8 |
| 37 | 3.88 | 34.3 | 0.438 | 0.2763 | 2.0 |
| 38 | 3.93 | 34.2 | 0.426 | 0.3153 | 1.4 |
| 39 | 3.99 | 34.2 | 0.423 | 0.3137 | 1.5 |
| 40 | 4.04 | 34.2 | 0.364 | 0.2665 | 1.6 |
| 41 | 4.11 | 34.1 | 0.528 | 0.2609 | 2.6 |
| 42 | 4.18 | 34.1 | 0.548 | 0.2311 | 3.1 |
| 43 | 4.25 | 34.0 | 0.391 | 0.2443 | 1.3 |
| 44 | 4.31 | 34.0 | 0.364 | 0.2268 | 1.3 |
| 45 | 4.37 | 34.0 | 0.443 | 0.2295 | 1.9 |
| 46 | 4.44 | 33.9 | 0.558 | 0.2667 | 2.5 |
| 47 | 4.50 | 33.9 | 0.604 | 0.2605 | 3.2 |
| 48 | 4.56 | 33.8 | 0.579 | 0.2320 | 3.1 |
| 49 | 4.63 | 33.8 | 0.457 | 0.2412 | 1.8 |
| 50 | 4.70 | 33.7 | 0.445 | 0.2413 | 1.9 |
| 51 | 4.75 | 33.7 | 0.528 | 0.2409 | 2.7 |
| 52 | 4.82 | 33.7 | 0.500 | 0.2801 | 2.4 |
| 53 | 4.88 | 33.6 | 0.544 | 0.3069 | 2.3 |
| 54 | 4.94 | 33.6 | 0.410 | 0.2778 | 1.7 |
| 55 | 4.98 | 33.6 | 0.458 | 0.3063 | 1.6 |
| 56 | 5.10 | 33.5 | 0.469 | 0.3129 | 1.5 |
| 57 | 5.15 | 33.4 | 0.415 | 0.2804 | 1.4 |
| 58 | 5.24 | 33.4 | 0.400 | 0.2838 | 1.4 |
| 59 | 5.39 | 33.3 | 0.367 | 0.3270 | 0.9 |
| 60 | 5.47 | 33.2 | 0.353 | 0.3077 | 1.0 |
| 61 | 5.53 | 33.1 | 0.352 | 0.2969 | 0.9 |
| 62 | 5.63 | 33.1 | 0.404 | 0.2901 | 1.1 |
| 63 | 5.74 | 33.0 | 0.286 | 0.3016 | 0.6 |
| 64 | 5.90 | 32.9 | 1.129 | 0.3101 | 11.0 |
| 65 | 6.25 | 32.6 | 0.786 | 0.4210 | 6.6 |
| 66 | 6.33 | 32.5 | 0.324 | 0.4857 | 0.4 |
| 67 | 6.41 | 32.4 | 0.279 | 0.4776 | 0.3 |
| 68 | 6.48 | 32.4 | 0.324 | 0.4560 | 0.4 |
| 69 | 6.59 | 32.3 | 0.946 | 0.4334 | 7.2 |
| 70 | 6.93 | 32.0 | 1.523 | 0.3891 | 13.6 |
| 71 | 7.33 | 31.6 | 1.064 | 0.3508 | 7.1 |
| 72 | 7.82 | 31.1 | 0.802 | 0.3941 | 4.0 |

The heat capacity comes to 2.45 MJ/(m³ K), and the last column to 0.630 W/(m K). The mean mode moves at 0.53 km/s and has a width of 0.23 THz, against a mean spacing between branches of 7.96/72 = 0.11 THz. Weighted by the particle conductivity, the median speed is 1.85 km/s, the median lifetime 3.4 ps and the median mean free path 6.0 nm.

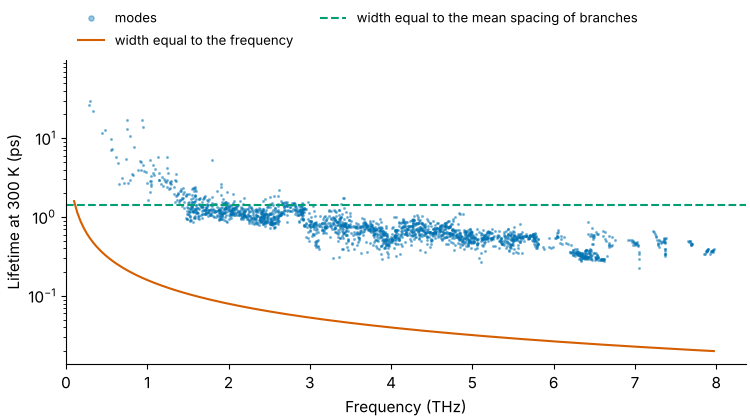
The lifetimes at 300 K of 2,157 modes of S91, picked at random from the mesh's distinct wave vectors. Modes below the dashed line overlap their neighbours, as do some above it where branches crowd. Below the solid line a mode would hardly oscillate, and none of those drawn lies there.

#### The conductivity

Conductivities are in W/(m K). x, y and z are the Cartesian axes in which the conventional cell's unit vectors are a = (1.000, 0.000, 0.000), b = (0.000, 1.000, 0.000), c = (0.000, 0.000, 1.000).

| T (K) | xx | yy | zz | yz | xz | xy | Mean as particles | Mean between branches | Mean in total | Width ÷ frequency, capped at 100%, mean by heat capacity |
| --- | --- | --- | --- | --- | --- | --- | --- | --- | --- | --- |
| 50 | 3.791 | 3.791 | 6.844 | 0.000 | 0.000 | 0.000 | 4.697 | 0.112 | 4.809 | 0.8% |
| 100 | 1.638 | 1.638 | 3.323 | 0.000 | 0.000 | 0.000 | 1.927 | 0.273 | 2.200 | 1.9% |
| 150 | 1.152 | 1.152 | 2.481 | 0.000 | 0.000 | 0.000 | 1.258 | 0.337 | 1.595 | 3.0% |
| 200 | 0.932 | 0.932 | 2.054 | 0.000 | 0.000 | 0.000 | 0.942 | 0.364 | 1.306 | 4.0% |
| 300 | 0.723 | 0.723 | 1.595 | 0.000 | 0.000 | 0.000 | 0.630 | 0.384 | 1.014 | 6.1% |
| 400 | 0.620 | 0.620 | 1.345 | 0.000 | 0.000 | 0.000 | 0.474 | 0.388 | 0.862 | 8.1% |
| 500 | 0.558 | 0.558 | 1.185 | 0.000 | 0.000 | 0.000 | 0.380 | 0.387 | 0.767 | 10.2% |
| 600 | 0.516 | 0.516 | 1.071 | 0.000 | 0.000 | 0.000 | 0.317 | 0.384 | 0.701 | 12.2% |
| 750 | 0.473 | 0.473 | 0.950 | 0.000 | 0.000 | 0.000 | 0.254 | 0.378 | 0.632 | 15.3% |
| 900 | 0.443 | 0.443 | 0.863 | 0.000 | 0.000 | 0.000 | 0.212 | 0.371 | 0.583 | 18.3% |

At 300 K the principal values are 0.723, 0.723 and 1.60, and the terms between branches give 38% of the mean. From 300 to 600 K the mean goes as T to the power −0.53, where particles with a classical heat capacity would give −1. The value at 50 K hangs on few modes, and is the least sure.

With the heat capacity C, the mean conductivity gives the diffusivity κ/C, which sets how fast a change of temperature spreads, and the effusivity √(κC), which sets how much heat a surface takes up.

| T (K) | κ (W/(m K)) | C (MJ/(m³ K)) | Diffusivity (mm²/s) | Effusivity (W √s/(m² K)) |
| --- | --- | --- | --- | --- |
| 100 | 2.20 | 1.90 | 1.16 | 2040 |
| 300 | 1.01 | 2.45 | 0.413 | 1580 |
| 600 | 0.701 | 2.52 | 0.278 | 1330 |

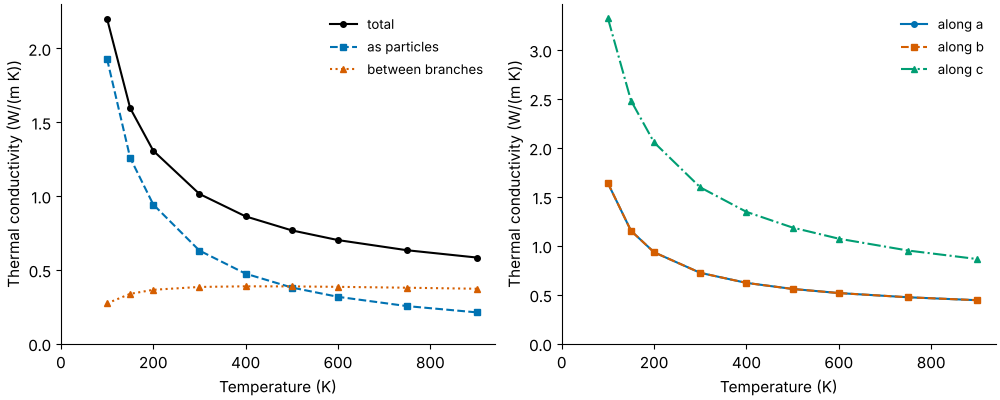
The lattice's thermal conductivity of S91, from the first run (on a mesh, with Lorentzian lines), as the mean over directions with its two parts (left), and in total along the conventional cell's axes (right).

#### Which phonons carry it

| Frequency (THz) | Particle conductivity at 300 K (mW/(m K)) |
| --- | --- |
| 0.00 to 0.40 | 18.9 |
| 0.40 to 0.80 | 89.7 |
| 0.80 to 1.20 | 227.0 |
| 1.20 to 1.59 | 64.3 |
| 1.59 to 1.99 | 39.8 |
| 1.99 to 2.39 | 21.9 |
| 2.39 to 2.79 | 27.5 |
| 2.79 to 3.19 | 19.6 |
| 3.19 to 3.59 | 14.9 |
| 3.59 to 3.99 | 11.7 |
| 3.99 to 4.38 | 12.1 |
| 4.38 to 4.78 | 14.6 |
| 4.78 to 5.18 | 11.7 |
| 5.18 to 5.58 | 4.0 |
| 5.58 to 5.98 | 4.3 |
| 5.98 to 6.38 | 15.4 |
| 6.38 to 6.78 | 8.1 |
| 6.78 to 7.17 | 13.5 |
| 7.17 to 7.57 | 7.1 |
| 7.57 to 7.97 | 4.0 |

| Mean free path up to (nm) | Share of the particle conductivity |
| --- | --- |
| 0.12 | 0.3% |
| 0.24 | 1.9% |
| 0.48 | 9.3% |
| 0.96 | 23.0% |
| 1.9 | 32.9% |
| 3.9 | 39.1% |
| 7.7 | 55.9% |
| 15 | 64.8% |
| 31 | 84.6% |
| 62 | 94.7% |

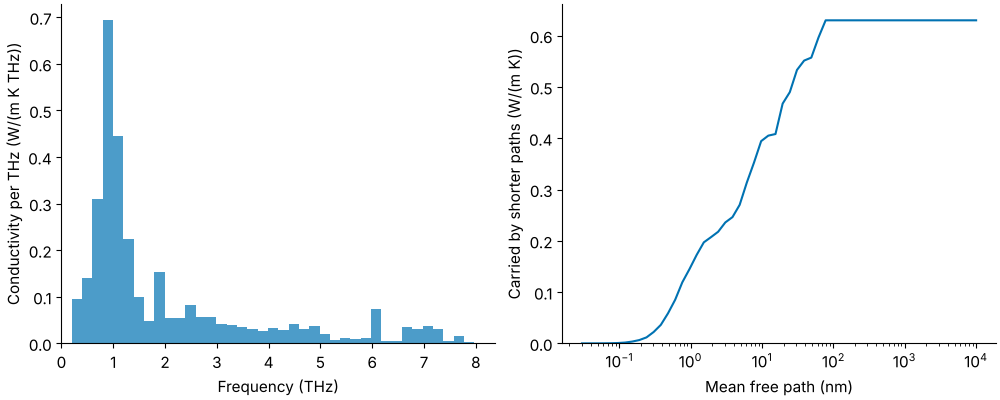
Which phonons of S91 carry the particle part of the conductivity at 300 K, by frequency (left) and accumulated over mean free path (right). Half of it comes from under 1.1 THz, and half from paths shorter than 6.0 nm.

Walls a distance L apart add a rate of about v/L to each mode. This is the mean conductivity with them, taking the terms between branches as unchanged, beside that of an isotopically pure crystal.

| T (K) | Large crystal | L = 10 nm | L = 30 nm | L = 100 nm | L = 1,000 nm | No isotopes |
| --- | --- | --- | --- | --- | --- | --- |
| 100 | 2.20 | 0.966 | 1.30 | 1.67 | 2.10 | 2.23 |
| 300 | 1.01 | 0.759 | 0.860 | 0.943 | 1.00 | 1.02 |
| 600 | 0.701 | 0.608 | 0.652 | 0.681 | 0.699 | 0.703 |

#### Convergence

At 300 K, as means over directions in W/(m K):

| Run | Wave vectors | Range of the constants (Å) | As particles | Between branches | Total |
| --- | --- | --- | --- | --- | --- |
| Main | 245 | 5.52 | 0.630 | 0.384 | 1.014 |
| Coarser mesh | 75 | 5.52 | 0.496 | 0.396 | 0.892 |
| Coarser mesh and shorter range | 75 | 4.53 | 0.465 | 0.400 | 0.865 |

The runs' differences give an error bar on the mean at 300 K. Where the finer mesh gives more, what a mesh misses is taken to go as its spacing.

| Source | Arithmetic | Change (W/(m K)) |
| --- | --- | --- |
| Mesh, carried on to an endless one | (1.014 − 0.892)/(∛(245/75) − 1) | 0.252 |
| Range of the constants | 0.865 − 0.892 | −0.027 |

The root of the sum of their squares is 0.253 W/(m K).

A finite mesh misses the longest sound waves, and relaxation times treat collisions that keep the crystal momentum as if they resisted the flow. Both tend to make the value too low, and leaving out four-phonon scattering and defects makes it too high.

### The polymorph's values

At 300 K the mean is 1.0 ± 0.3 W/(m K). That bar is the mean's alone, and covers the mesh and the range of the third-order constants, but those constants weren't tested against DFT for S91. It doesn't cover the harmonic supercell's size, four-phonon scattering, the shift of frequencies with temperature or defects, which may matter more.

At 300 K S91 conducts 0.723, 0.723 and 1.60 W/(m K) along its conventional axes a, b and c. Half of its particle part comes from mean free paths under 6.0 nm, and grains of 30 nm would bring the mean down to 0.860 W/(m K).

The cell of S91 nearly repeats one of 12 atoms. In such a cell this method tends to give too low a conductivity and too high a share from coherence, which the bar doesn't cover. In S91 a coarser mesh changes the value at 300 K by −12%, so it isn't converged to better than that. This is the lattice's part alone. If it is a metal, as in the DFT that relaxed it, the electrons carry heat too and scatter the phonons, and both are left out. In S91 45% of the rms force at 600 K isn't harmonic, so its values at that temperature and above are rough. The values are for a perfect crystal, and assume that the phase survives at each temperature.



## Inelastic neutron scattering of polymorph S91

The phonons here are calculated in the learned interatomic potential that was used for the structure search.

A neutron that creates a phonon loses that phonon's energy, so the scattering at each momentum transfer Q maps the spectrum. For one mode of angular frequency ω and eigenvector e, the strength is |Σ b·exp(−Q·U·Q/2)·(Q·e)/√m|²·(n + 1)·ħ/(2ω). Σ runs over the primitive cell's N atoms, b is the natural element's coherent scattering length in pymatgen's table, U the atom's mean square displacement, m its mass and n the mode's occupation. The dynamical matrix is taken at Q with the atoms' positions in its phases, so e already holds the phase factor through which the atoms interfere. S(Q, E) is the sum of the strengths in an energy bin, averaged over the directions of Q, and divided by N and by the bin's width. Modes under 0.1 THz are left out.

### Polymorph S91

The phonons are the learned potential's, from a supercell of 384 atoms. In each of 40 shells of Q, 0.25 1/Å thick, 100 vectors were drawn at random. The table gives S(Q, E) in thousandths of fm² per meV and atom, averaged over ranges of Q in 1/Å. Empty rows are skipped. Below the optical modes the scattering comes from few of the vectors, and is the least sure. Warming fills the low modes, but its thermal factor also weakens every one-phonon line, so the warm spectrum can lie under the cold one at high energies.

| Energy (meV) | 20 K, Q 0 to 2 | 20 K, Q 2 to 4 | 20 K, Q 4 to 6 | 20 K, Q 6 to 8 | 20 K, Q 8 to 10 | 300 K, Q 2 to 10 |
| --- | --- | --- | --- | --- | --- | --- |
| 0.0 to 0.9 | 0.0 | 0.0 | 0.0 | 0.0 | 3.7 | 6.3 |
| 0.9 to 1.7 | 0.1 | 5.3 | 20.4 | 18.2 | 58.2 | 144.1 |
| 1.7 to 2.6 | 0.2 | 17.7 | 31.4 | 25.9 | 75.1 | 193.3 |
| 2.6 to 3.4 | 0.3 | 24.3 | 70.6 | 165.5 | 212.0 | 466.8 |
| 3.4 to 4.3 | 0.4 | 28.7 | 73.6 | 113.0 | 168.0 | 332.4 |
| 4.3 to 5.1 | 0.6 | 39.2 | 74.6 | 162.8 | 222.4 | 369.4 |
| 5.1 to 6.0 | 1.2 | 52.7 | 128.2 | 207.3 | 319.0 | 448.6 |
| 6.0 to 6.8 | 2.5 | 103.0 | 266.2 | 449.9 | 647.1 | 799.2 |
| 6.8 to 7.7 | 2.3 | 68.4 | 173.5 | 314.3 | 488.5 | 511.1 |
| 7.7 to 8.6 | 2.8 | 90.5 | 232.6 | 407.1 | 637.0 | 647.5 |
| 8.6 to 9.4 | 2.5 | 63.4 | 181.5 | 313.1 | 453.4 | 456.1 |
| 9.4 to 10.3 | 3.8 | 82.5 | 213.1 | 384.7 | 575.5 | 518.3 |
| 10.3 to 11.1 | 3.2 | 68.7 | 189.3 | 324.1 | 500.4 | 426.2 |
| 11.1 to 12.0 | 1.4 | 36.0 | 96.5 | 162.9 | 244.5 | 207.6 |
| 12.0 to 12.8 | 3.3 | 46.5 | 130.3 | 227.5 | 349.0 | 270.1 |
| 12.8 to 13.7 | 3.0 | 38.4 | 105.1 | 191.2 | 289.3 | 211.3 |
| 13.7 to 14.6 | 5.1 | 50.8 | 136.4 | 233.8 | 360.6 | 256.6 |
| 14.6 to 15.4 | 3.7 | 31.6 | 84.7 | 160.6 | 245.2 | 164.0 |
| 15.4 to 16.3 | 5.6 | 43.2 | 121.6 | 215.9 | 325.5 | 215.2 |
| 16.3 to 17.1 | 6.1 | 43.8 | 112.3 | 202.5 | 313.2 | 197.7 |
| 17.1 to 18.0 | 6.9 | 37.9 | 96.7 | 174.2 | 275.5 | 163.9 |
| 18.0 to 18.8 | 7.1 | 36.0 | 90.6 | 168.3 | 265.3 | 151.0 |
| 18.8 to 19.7 | 8.2 | 37.9 | 89.1 | 171.3 | 250.8 | 145.9 |
| 19.7 to 20.5 | 9.2 | 32.1 | 86.3 | 171.2 | 252.7 | 136.4 |
| 20.5 to 21.4 | 7.9 | 25.1 | 62.2 | 121.4 | 190.9 | 98.2 |
| 21.4 to 22.3 | 5.4 | 18.4 | 39.3 | 79.8 | 117.3 | 62.5 |
| 22.3 to 23.1 | 7.3 | 23.5 | 56.7 | 118.4 | 182.6 | 89.6 |
| 23.1 to 24.0 | 5.7 | 18.2 | 43.6 | 83.5 | 125.2 | 63.5 |
| 24.0 to 24.8 | 1.0 | 3.5 | 10.4 | 18.6 | 29.6 | 14.8 |
| 24.8 to 25.7 | 0.5 | 1.9 | 7.1 | 9.4 | 15.4 | 8.2 |
| 25.7 to 26.5 | 3.0 | 7.7 | 24.3 | 47.7 | 68.6 | 35.0 |
| 26.5 to 27.4 | 3.0 | 7.5 | 22.0 | 39.3 | 65.4 | 30.8 |
| 27.4 to 28.2 | 0.8 | 2.1 | 5.2 | 14.7 | 19.9 | 9.2 |
| 28.2 to 29.1 | 0.6 | 1.9 | 5.6 | 7.6 | 12.4 | 6.1 |
| 29.1 to 30.0 | 0.6 | 2.2 | 6.0 | 15.2 | 19.2 | 9.0 |
| 30.0 to 30.8 | 1.0 | 2.3 | 6.2 | 15.0 | 25.4 | 9.9 |
| 30.8 to 31.7 | 0.3 | 0.6 | 1.7 | 4.5 | 7.4 | 3.1 |
| 31.7 to 32.5 | 0.3 | 1.1 | 3.0 | 7.0 | 7.9 | 4.1 |
| 32.5 to 33.4 | 0.5 | 1.0 | 2.4 | 7.1 | 10.9 | 4.5 |

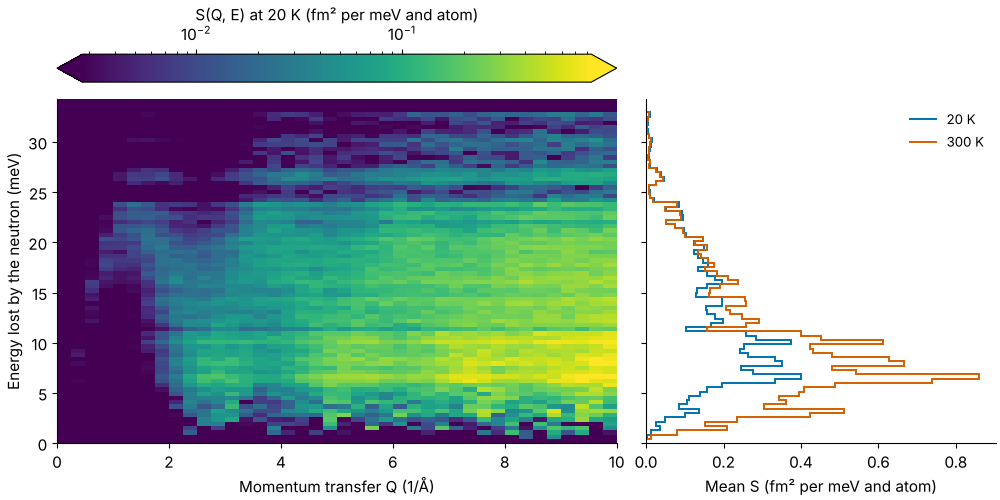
The coherent one-phonon scattering by a powder of S91 at 20 K (left, on a logarithmic scale), and its mean over Q from 2 to 10 1/Å at two temperatures (right). The speckle comes from sampling 100 vectors in each shell of Q.

These are the peaks of the mean spectrum at 20 K. A peak is a bin, 0.43 meV wide, that stands over three combined standard errors above the dip between it and any higher one. The search starts after the first bin that lies wholly above 0.1 THz, and at most the ten highest are listed.

| Energy (meV) | THz | S (fm² per meV and atom) | Standard error of S over ten batches of directions |
| --- | --- | --- | --- |
| 6.6 | 1.60 | 0.4005 | ±0.0077 |
| 7.9 | 1.91 | 0.3505 | ±0.0086 |
| 10.1 | 2.43 | 0.3747 | ±0.0082 |
| 12.2 | 2.95 | 0.1995 | ±0.0042 |
| 14.3 | 3.47 | 0.1957 | ±0.0039 |
| 16.0 | 3.88 | 0.1964 | ±0.0067 |
| 17.8 | 4.29 | 0.1591 | ±0.0038 |
| 19.5 | 4.71 | 0.1495 | ±0.0031 |
| 20.3 | 4.92 | 0.1461 | ±0.0034 |
| 22.5 | 5.43 | 0.0966 | ±0.0040 |

### Limits

As a test, six supercells were drawn from the harmonic phonons' own distribution of displacements, with zero-point motion. This is the rms force that the harmonic constants miss in them, as a share of the whole, at the first of 100, 300 and 600 K where it passes 40%. A large share need not shift an element's mean frequency much.

| T (K) | All atoms of S91 | Co | Zn | Ga |
| --- | --- | --- | --- | --- |
| 600 | 45% | 40% | 47% | 46% |

The bars cover the sampling alone. Incoherent scattering, absorption, scattering by several phonons and the modes' widths are left out, as is which Q and E an instrument can reach. In S91 45% of the rms force at 600 K isn't harmonic, so its values at that temperature and above are rough.

## Powder patterns and thermal motion of polymorph S91

DFT here is VASP in r²SCAN+rVV10.

The phonons here are calculated in the learned interatomic potential that was used for the structure search.

A powder pattern is how a laboratory would recognise the phase. The lines' places follow from the cell by Bragg's law, λ = 2d sin θ, and their strengths from the structure factor F = Σ f·exp(−2π² g·U·g)·exp(2πi g·r), summed over the atoms. Here g is the reciprocal vector of length 1/d, r an atom's place, U its tensor of mean square displacements, and f its scattering strength. For X-rays f starts at the atomic number and falls with sin θ/λ, and for neutrons it's a fixed length, which doesn't grow with the atomic number. Both come from standard tables for neutral, natural atoms. The wavelength is set to λ = 1.5406 Å (copper Kα₁) throughout.

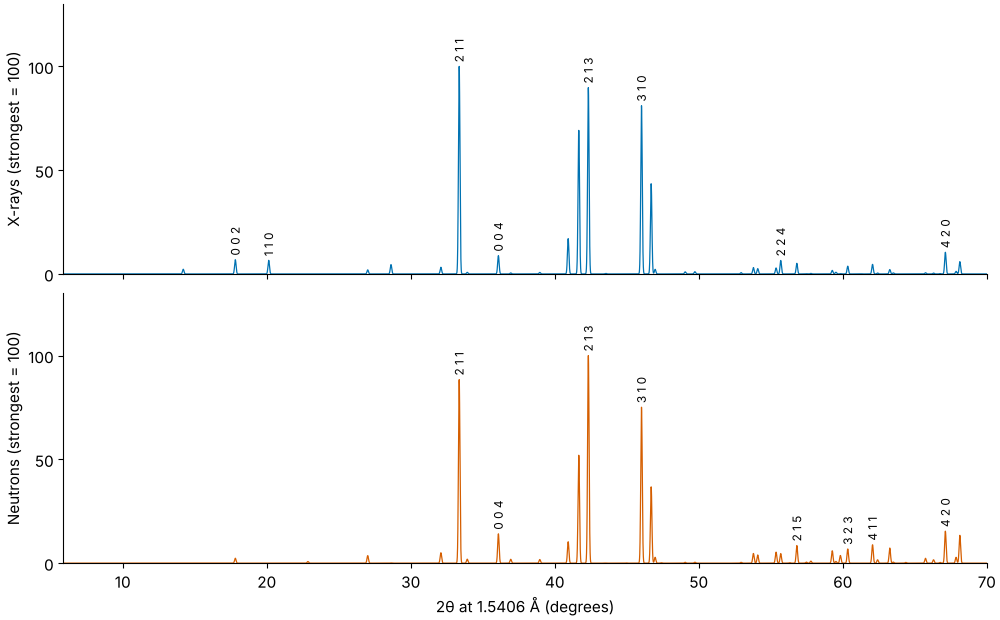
The calculated powder pattern of S91, for X-rays (top) and neutrons (bottom). Lines are given a full width of 0.12°, and some strong peaks are labelled, in the conventional cell of S91, by the reflection that adds the most at their top.

### Polymorph S91

DFT's static cell, in P4/mcc, has a = 6.186, b = 6.186 and c = 9.889 Å, with α = 90.0°, β = 90.0° and γ = 90.0°. The thermal strain comes from the learned potential's phonons in twelve strained cells. To first order it is the elastic compliance times Σ E·γ/V, where E is a mode's energy with its zero-point part, γ its Grüneisen tensor and V the volume. At 300 K that gives 0.74%, 0.74% and 0.60% along a, b and c. The cell then has a = 6.231, b = 6.231 and c = 9.948 Å, with α = 90.0°, β = 90.0° and γ = 90.0°, which is 2.1% larger in volume. The fractional coordinates are left as DFT's.

#### Thermal motion

An atom of mass m has U = Σ E·e·e*/(m·ω²), averaged over the mesh's wave vectors and summed over the branches, where E is a mode's energy with its zero-point part and e the atom's part of its eigenvector. These come from the learned potential's harmonic phonons, on a mesh of 10×10×6. A finite mesh misses a little of the longest waves' motion. At 300 K the distinct sites have the following, in Å², with B = 8π²U for the mean.

| Element and Wyckoff letter | x | y | z | Least U | Middle | Greatest | Mean U | B |
| --- | --- | --- | --- | --- | --- | --- | --- | --- |
| Co c | 0.5000 | 0.5000 | 0.2500 | 0.0073 | 0.0073 | 0.0085 | 0.0077 | 0.61 |
| Zn a | 0.0000 | 0.0000 | 0.2500 | 0.0090 | 0.0113 | 0.0113 | 0.0105 | 0.83 |
| Zn b | 0.0000 | 0.0000 | 0.5000 | 0.0087 | 0.0305 | 0.0305 | 0.0232 | 1.83 |
| Zn d | 0.5000 | 0.5000 | 0.0000 | 0.0086 | 0.0145 | 0.0145 | 0.0125 | 0.99 |
| Ga n | 0.3627 | 0.8378 | 0.8610 | 0.0100 | 0.0144 | 0.0167 | 0.0137 | 1.08 |

| T (K) | Mean U of Co | Mean U of Zn | Mean U of Ga |
| --- | --- | --- | --- |
| 0 | 0.0018 | 0.0026 | 0.0024 |
| 100 | 0.0031 | 0.0057 | 0.0051 |
| 200 | 0.0053 | 0.0105 | 0.0093 |
| 300 | 0.0077 | 0.0154 | 0.0137 |
| 400 | 0.0101 | 0.0205 | 0.0182 |
| 600 | 0.0150 | 0.0306 | 0.0271 |
| 900 | 0.0224 | 0.0458 | 0.0406 |

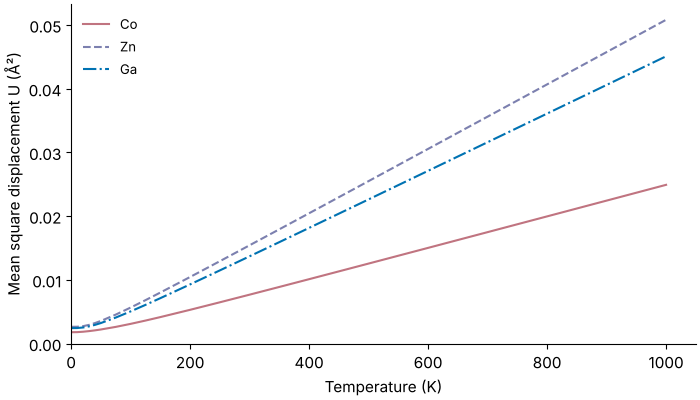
The harmonic mean square displacement along one direction in S91, averaged over directions and over each element's atoms. What remains at 0 K is zero-point motion.

#### The strongest X-ray line, worked through

For 2 1 1, d = 2.6835 Å, so 2θ = 33.36° and sin θ/λ = 0.1863 per Å. Each element's sum is over its atoms in the calculated cell of 24, and holds their phases and thermal factors.

| Element | f (electrons) | Sum, real part | Imaginary part |
| --- | --- | --- | --- |
| Co | 21.57 | 0.000 | 0.000 |
| Zn | 24.77 | 0.000 | 0.000 |
| Ga | 25.41 | −7.513 | 0.000 |

Adding f times each sum gives |F| = 190.9 electrons. The line's strength is |F|² times the number of equivalent reflections, 16, times the Lorentz and polarisation factor (1 + cos²2θ)/(sin²θ·cos θ) = 21.5. Neutrons have the same form without the factor 1 + cos²2θ.

#### Lines

From 2θ = 3.1° to 70°, 35 distinct reflections reach 1% of the strongest for X-rays or for neutrons. Reflections that overlap are listed apart.

| h k l | d (Å) | 2θ (°) | Equivalents | X-ray F (electrons) | X-ray strength (strongest = 100) | Neutron F (fm) | Neutron strength (strongest = 100) |
| --- | --- | --- | --- | --- | --- | --- | --- |
| 1 0 0 | 6.2314 | 14.20 | 4 | 23.5 | 2.3 | 1.0 | 0.0 |
| 0 0 2 | 4.9742 | 17.82 | 2 | 73.1 | 6.9 | 13.9 | 2.4 |
| 1 1 0 | 4.4063 | 20.14 | 4 | 57.3 | 6.6 | 1.1 | 0.0 |
| 1 1 2 | 3.2983 | 27.01 | 8 | 30.1 | 2.0 | 12.8 | 3.6 |
| 2 0 0 | 3.1157 | 28.63 | 4 | 68.8 | 4.5 | 3.4 | 0.1 |
| 2 1 0 | 2.7868 | 32.09 | 8 | 46.4 | 3.2 | 17.8 | 5.0 |
| 2 1 1 | 2.6835 | 33.36 | 16 | 190.9 | 100.0 | 54.8 | 88.5 |
| 2 0 2 | 2.6405 | 33.92 | 8 | 24.1 | 0.8 | 11.5 | 1.9 |
| 0 0 4 | 2.4871 | 36.08 | 2 | 174.4 | 8.8 | 66.5 | 14.1 |
| 2 1 2 | 2.4312 | 36.94 | 16 | 14.9 | 0.5 | 8.7 | 1.9 |
| 1 0 4 | 2.3099 | 38.96 | 8 | 27.2 | 0.7 | 12.5 | 1.7 |
| 2 2 0 | 2.2031 | 40.93 | 4 | 197.1 | 17.0 | 45.1 | 10.3 |
| 1 1 4 | 2.1659 | 41.67 | 8 | 286.9 | 69.2 | 72.7 | 52.0 |
| 2 1 3 | 2.1335 | 42.33 | 16 | 235.1 | 89.7 | 72.2 | 100.0 |
| 3 1 0 | 1.9705 | 46.02 | 8 | 347.3 | 81.1 | 95.3 | 75.2 |
| 2 0 4 | 1.9438 | 46.69 | 8 | 258.5 | 43.5 | 67.5 | 36.8 |
| 3 1 1 | 1.9330 | 46.97 | 16 | 41.6 | 2.2 | 13.3 | 2.8 |
| 2 1 4 | 1.8556 | 49.05 | 16 | 29.6 | 1.0 | 5.2 | 0.4 |
| 3 1 2 | 1.8320 | 49.73 | 16 | 31.1 | 1.1 | 5.6 | 0.5 |
| 3 2 1 | 1.7028 | 53.79 | 16 | 57.0 | 3.1 | 19.1 | 4.7 |
| 3 1 3 | 1.6940 | 54.09 | 16 | 52.4 | 2.6 | 17.6 | 3.9 |
| 0 0 6 | 1.6581 | 55.37 | 2 | 161.8 | 2.9 | 59.0 | 5.3 |
| 2 2 4 | 1.6491 | 55.69 | 8 | 122.0 | 6.5 | 27.6 | 4.6 |
| 2 1 5 | 1.6193 | 56.81 | 16 | 78.4 | 5.1 | 26.9 | 8.5 |
| 4 0 0 | 1.5579 | 59.27 | 4 | 94.8 | 1.7 | 46.6 | 6.0 |
| 3 1 4 | 1.5445 | 59.83 | 16 | 14.0 | 0.1 | 18.5 | 3.7 |
| 3 2 3 | 1.5326 | 60.34 | 16 | 71.7 | 3.7 | 25.3 | 6.8 |
| 4 1 1 | 1.4942 | 62.07 | 16 | 82.2 | 4.6 | 29.4 | 8.9 |
| 4 0 2 | 1.4866 | 62.42 | 8 | 37.3 | 0.5 | 17.9 | 1.6 |
| 3 3 0 | 1.4688 | 63.26 | 4 | 113.4 | 2.1 | 54.1 | 7.3 |
| 3 2 4 | 1.4193 | 65.74 | 16 | 31.1 | 0.6 | 15.7 | 2.3 |
| 3 3 2 | 1.4086 | 66.30 | 8 | 38.3 | 0.4 | 18.7 | 1.6 |
| 4 2 0 | 1.3934 | 67.12 | 8 | 190.2 | 10.4 | 58.0 | 15.4 |
| 4 2 1 | 1.3799 | 67.87 | 16 | 47.2 | 1.3 | 17.7 | 2.8 |
| 4 1 3 | 1.3752 | 68.13 | 16 | 103.1 | 5.9 | 38.7 | 13.4 |

### Limits

As a test, six supercells were drawn from the harmonic phonons' own distribution of displacements, with zero-point motion. This is the rms force that the harmonic constants miss in them, as a share of the whole, at the first of 100, 300 and 600 K where it passes 40%. A large share need not shift an element's mean frequency much.

| T (K) | All atoms of S91 | Co | Zn | Ga |
| --- | --- | --- | --- | --- |
| 600 | 45% | 40% | 47% | 46% |

Texture, absorption, anomalous scattering and diffuse scattering are left out. In S91 45% of the rms force at 600 K isn't harmonic, so its values at that temperature and above are rough. Fluorescence from Co would raise the background at this wavelength (copper Kα₁).

## Local structure and the atoms' vibrations of polymorph S91

The phonons here are calculated in the learned interatomic potential that was used for the structure search.

Total scattering and X-ray absorption fine structure see distances between atoms, blurred by vibration. Neighbours tend to move together, so the blur is less than their separate motions would give. For two atoms joined by the unit vector d, the mean square relative displacement is σ² = d·U₁·d + d·U₂·d − 2⟨(d·u₁)(d·u₂)⟩, where U is an atom's own mean square displacement and the last term is summed over all the phonons with their phases.

### Polymorph S91

The phonons are the learned potential's, from a supercell of 384 atoms and a mesh of 10×10×6 wave vectors. Distances are those of its static structure, with no thermal expansion.

#### Near contacts

Each row is a set of contacts that symmetry makes equal, in the first shell of its two elements. Two elements are listed if their shortest distance is within 1.25 times the larger of their nearest-neighbour distances. A shell ends at the widest gap in their distances that begins within 1.35 times the shortest. σ² is in Å². The last column is the share of the two atoms' separate motion at 300 K that their moving together removes.

| Pair | Length (Å) | In the primitive cell | σ² at 20 K | σ² at 100 K | σ² at 200 K | σ² at 300 K | σ² at 450 K | σ² at 600 K | Correlation |
| --- | --- | --- | --- | --- | --- | --- | --- | --- | --- |
| Zn–Co | 2.500 | 4 | 0.0026 | 0.0031 | 0.0046 | 0.0063 | 0.0092 | 0.0120 | 63% |
| Ga–Co | 2.537 | 16 | 0.0031 | 0.0042 | 0.0067 | 0.0096 | 0.0140 | 0.0185 | 49% |
| Zn–Zn | 2.500 | 4 | 0.0027 | 0.0033 | 0.0050 | 0.0069 | 0.0101 | 0.0133 | 61% |
| Zn–Ga | 2.666 | 16 | 0.0033 | 0.0045 | 0.0073 | 0.0105 | 0.0154 | 0.0204 | 56% |
| Zn–Ga | 2.719 | 16 | 0.0038 | 0.0057 | 0.0097 | 0.0140 | 0.0207 | 0.0275 | 40% |
| Zn–Ga | 2.839 | 16 | 0.0050 | 0.0095 | 0.0174 | 0.0256 | 0.0380 | 0.0506 | 34% |
| Ga–Ga | 2.664 | 8 | 0.0036 | 0.0051 | 0.0086 | 0.0124 | 0.0183 | 0.0242 | 60% |
| Ga–Ga | 2.768 | 8 | 0.0038 | 0.0059 | 0.0102 | 0.0148 | 0.0219 | 0.0291 | 49% |
| Ga–Ga | 2.821 | 8 | 0.0037 | 0.0053 | 0.0091 | 0.0132 | 0.0194 | 0.0258 | 57% |
| Ga–Ga | 2.844 | 8 | 0.0038 | 0.0057 | 0.0099 | 0.0144 | 0.0212 | 0.0282 | 51% |
| Ga–Ga | 3.018 | 8 | 0.0045 | 0.0085 | 0.0153 | 0.0225 | 0.0334 | 0.0444 | 12% |
| Ga–Ga | 3.222 | 16 | 0.0044 | 0.0076 | 0.0135 | 0.0198 | 0.0293 | 0.0390 | 26% |
| Ga–Ga | 3.506 | 16 | 0.0046 | 0.0084 | 0.0151 | 0.0221 | 0.0329 | 0.0437 | 17% |

Where a shell is narrow, a measurement sees its thermal σ² and the static variance of its lengths added together. By kind, and split at any gap of over 0.2 Å, these are:

| Pair | Contacts in the primitive cell | Mean length (Å) | Static variance (Å²) | Thermal σ² at 20 K (Å²) | At 300 K | Range of lengths (Å) | Range of σ² at 300 K |
| --- | --- | --- | --- | --- | --- | --- | --- |
| Zn–Co | 4 | 2.500 | 0.0000 | 0.0026 | 0.0063 | 2.500 to 2.500 | 0.0063 to 0.0063 |
| Ga–Co | 16 | 2.537 | 0.0000 | 0.0031 | 0.0096 | 2.537 to 2.537 | 0.0096 to 0.0096 |
| Zn–Zn | 4 | 2.500 | 0.0000 | 0.0027 | 0.0069 | 2.500 to 2.500 | 0.0069 to 0.0069 |
| Zn–Ga | 48 | 2.741 | 0.0052 | 0.0040 | 0.0167 | 2.666 to 2.839 | 0.0105 to 0.0256 |
| Ga–Ga from 2.66 Å | 40 | 2.823 | 0.0134 | 0.0039 | 0.0155 | 2.664 to 3.018 | 0.0124 to 0.0225 |
| Ga–Ga from 3.22 Å | 16 | 3.222 | 0.0000 | 0.0044 | 0.0198 | 3.222 to 3.222 | 0.0198 to 0.0198 |
| Ga–Ga from 3.51 Å | 16 | 3.506 | 0.0000 | 0.0046 | 0.0221 | 3.506 to 3.506 | 0.0221 to 0.0221 |

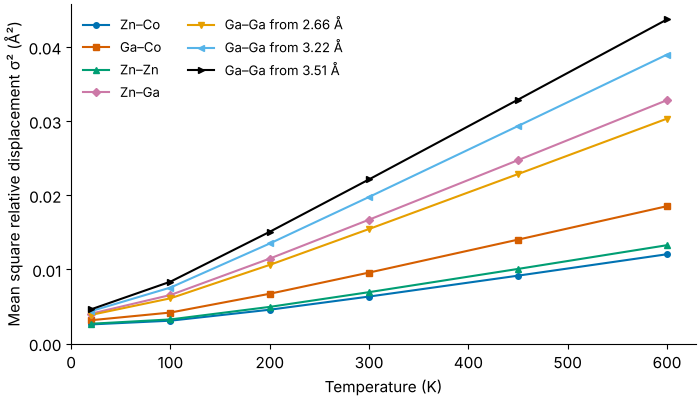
The mean σ² of each kind of near contact in S91. A stiff bond has a small value that rises slowly.

#### Pair distribution

Every pair within 13.5 Å adds a Gaussian of variance σ² at its distance. With ρᵢⱼ(r) the pairs of two elements per Å and per atom, each counted from both of its atoms, ρ the atoms per Å³ and w an element's weight, G(r) = Σ wᵢ·wⱼ·ρᵢⱼ(r)/(⟨w⟩²·r) − 4πr·ρ. Here ρ = 1/16.266. For X-rays w is taken as the atomic number, and for neutrons it is the natural element's scattering length in pymatgen's table. At 300 K, in 1/Å²:

| r (Å) | X-rays | neutrons |
| --- | --- | --- |
| 1.20 | −0.93 | −0.93 |
| 1.30 | −1.00 | −1.00 |
| 1.40 | −1.08 | −1.08 |
| 1.50 | −1.16 | −1.16 |
| 1.60 | −1.24 | −1.24 |
| 1.70 | −1.31 | −1.31 |
| 1.80 | −1.39 | −1.39 |
| 1.90 | −1.47 | −1.47 |
| 2.00 | −1.55 | −1.55 |
| 2.10 | −1.62 | −1.62 |
| 2.20 | −1.69 | −1.69 |
| 2.30 | −1.58 | −1.66 |
| 2.40 | −0.26 | −0.89 |
| 2.50 | 2.59 | 1.22 |
| 2.60 | 4.59 | 3.81 |
| 2.70 | 5.34 | 5.55 |
| 2.80 | 4.17 | 4.74 |
| 2.90 | 1.91 | 2.40 |
| 3.00 | 0.14 | 0.49 |
| 3.10 | −0.55 | −0.23 |
| 3.20 | −0.75 | −0.40 |
| 3.30 | −0.98 | −0.65 |
| 3.40 | −1.23 | −0.92 |
| 3.50 | −1.43 | −1.15 |
| 3.60 | −1.75 | −1.53 |
| 3.70 | −2.11 | −1.95 |
| 3.80 | −2.33 | −2.20 |
| 3.90 | −2.37 | −2.27 |
| 4.00 | −2.02 | −1.93 |
| 4.10 | −0.82 | −0.76 |
| 4.20 | 1.23 | 1.13 |
| 4.30 | 3.16 | 2.64 |
| 4.40 | 3.84 | 2.95 |
| 4.50 | 2.93 | 2.18 |
| 4.60 | 1.05 | 0.81 |
| 4.70 | −0.52 | −0.39 |
| 4.80 | −1.08 | −0.87 |
| 4.90 | −0.75 | −0.72 |
| 5.00 | −0.19 | −0.36 |
| 5.10 | −0.13 | −0.23 |
| 5.20 | −0.26 | −0.07 |
| 5.30 | −0.30 | 0.12 |
| 5.40 | −0.44 | 0.00 |
| 5.50 | −0.43 | −0.15 |
| 5.60 | −0.07 | 0.01 |
| 5.70 | 0.30 | 0.17 |
| 5.80 | 0.23 | −0.02 |
| 5.90 | −0.44 | −0.64 |
| 6.00 | −1.37 | −1.40 |
| 6.10 | −1.95 | −1.83 |
| 6.20 | −1.97 | −1.80 |
| 6.30 | −1.66 | −1.45 |
| 6.40 | −0.68 | −0.46 |
| 6.50 | 1.33 | 1.41 |
| 6.60 | 3.65 | 3.52 |
| 6.70 | 5.17 | 4.95 |
| 6.80 | 5.06 | 4.90 |
| 6.90 | 3.11 | 3.03 |
| 7.00 | 0.26 | 0.26 |
| 7.10 | −1.97 | −1.84 |
| 7.20 | −2.90 | −2.75 |
| 7.30 | −2.82 | −2.87 |
| 7.40 | −2.14 | −2.52 |
| 7.50 | −1.35 | −1.89 |
| 7.60 | −0.97 | −1.36 |
| 7.70 | −0.99 | −1.14 |
| 7.80 | −1.03 | −0.98 |
| 7.90 | −0.78 | −0.54 |
| 8.00 | −0.39 | 0.03 |

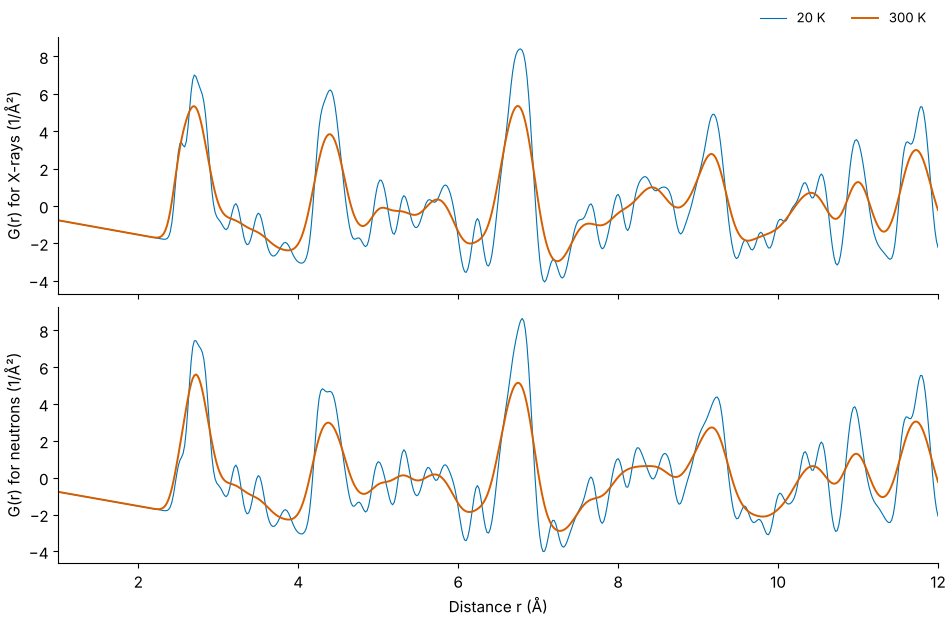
The reduced pair distribution function of S91 at 20 and 300 K, weighted for X-rays and for neutrons. The peaks' widths come from harmonic vibration alone, with no instrument's blur.

#### Kinetic energies and isotopes

An atom's kinetic energy K is half of its share of every mode's energy, and its mean force constant is its mass times its mean square angular frequency. K exceeds the classical 3kT/2 by an amount that, when hot, goes as the force constant over the mass, so among one element's sites the stiffest draws the heavy isotopes most. Modes too soft to count elsewhere are given their classical energy here. For a nominal isotope one unit heavier than the element's mean mass m, whether or not it has one, ln β = (K/kT − 3/2)/(m + 1), to first order in the mass. For the first site below at 300 K that is (41.614/25.852 − 1.5)/(58.93 + 1) = 1.83×10⁻³. Between two phases at equilibrium the difference of their 1000 ln β is the vibrational part of the fractionation, per thousand. In the heaviest elements the nucleus's size matters more.

| Element | Atoms | Nearest neighbour (Å) | K at 20 K (meV) | K at 300 K | K at 600 K | Force constant (N/m) | 1000 ln β at 300 K | At 600 K |
| --- | --- | --- | --- | --- | --- | --- | --- | --- |
| Co | 2 | 2.500 | 17.718 | 41.614 | 78.993 | 135 | 1.83 | 0.46 |
| Zn | 2 | 2.500 | 13.029 | 40.419 | 78.384 | 86 | 0.96 | 0.24 |
| Zn | 2 | 2.500 | 9.713 | 39.849 | 78.097 | 56 | 0.62 | 0.16 |
| Zn | 2 | 2.500 | 13.557 | 40.619 | 78.487 | 97 | 1.07 | 0.27 |
| Ga | 16 | 2.537 | 11.278 | 40.003 | 78.173 | 68 | 0.67 | 0.17 |

### Limits

As a test, six supercells were drawn from the harmonic phonons' own distribution of displacements, with zero-point motion. This is the rms force that the harmonic constants miss in them, as a share of the whole, at the first of 100, 300 and 600 K where it passes 40%. A large share need not shift an element's mean frequency much.

| T (K) | All atoms of S91 | Co | Zn | Ga |
| --- | --- | --- | --- | --- |
| 600 | 45% | 40% | 47% | 46% |

The motion is harmonic, so the peaks are symmetric. These values have no error bar of their own. In S91 45% of the rms force at 600 K isn't harmonic, so its values at that temperature and above are rough.
